# Simulated properties of NaInAgHgO2, polymorph S175

The nominal charges in NaInAgHgO2 are Na +1, In +1, Ag +1, Hg +1 and O -2. A structure search gave the polymorphs and their orderings their names. “The learned potential” is the interatomic potential of that search. These logs supplement a report on the compound, whose other calculations supply the inputs that aren't derived here.

S175, an ordered state, as relaxed in r²SCAN+rVV10 with no U, in fractional coordinates:
P1; a 3.228, b 5.588, c 20.772, α 84.8, β 90.0, γ 90.0
Na 0.421 0.959 0.505
Na 0.420 0.713 0.243
Na 0.921 0.458 0.505
Na 0.921 0.212 0.244
In 0.420 0.582 0.633
In 0.921 0.836 0.372
In 0.920 0.081 0.634
In 0.421 0.336 0.372
Ag 0.419 0.129 0.896
Ag 0.419 0.854 0.791
Ag 0.919 0.694 0.898
Ag 0.419 0.787 0.006
Hg 0.919 0.921 0.119
Hg 0.919 0.377 0.797
Hg 0.419 0.421 0.123
Hg 0.919 0.305 0.999
O 0.421 0.651 0.427
O 0.920 0.768 0.575
O 0.421 0.023 0.314
O 0.420 0.897 0.685
O 0.921 0.151 0.427
O 0.420 0.268 0.575
O 0.921 0.523 0.314
O 0.920 0.398 0.685
Na has 3 or 6 O at 2.35–2.47 Å; In has 6 O at 2.14–2.23 Å; Ag has 0 or 1 O at 2.20 Å; Hg has 0 or 1 O at 2.31 Å.
By those neighbours, the Na polyhedra share corners and edges with one another and form sheets; the In polyhedra share edges with one another and form sheets; no two Ag share an anion; no two Hg share an anion. All the bonds between cations and anions together form isolated groups and sheets.

A calculation below may use another cell or other axes, or relax the structure again.

## Charges and bonding of NaInAgHgO2 in polymorph S175

It is one ordered structure, in space group Pm.

Bader's analysis divides space at the surfaces across which the electron density has no gradient, so that each nucleus has a basin. The basins were found in the density of all electrons, rebuilt from the projector-augmented waves, with the weights of Yu and Trinkle in critic2. The smooth valence density was then added up in them, since a grid can't resolve the cusps at the nuclei.

The cell has 24 atoms, and these vectors in Å, which fix the axes x, y and z and all fractional coordinates: a₁ = (3.2278, 0.0002, 0.0013); a₂ = (-0.0002, 5.5882, 0.0029); a₃ = (-0.0114, -1.8926, 20.6859). The density is that of r²SCAN+rVV10 in VASP at 600 eV, on a 10×6×2 mesh of k-points, and is tabulated on a grid of 54×96×360 points.

```
       N       E                     dE             d eps       ncg     rms          rms(c)
DAV:   1    -0.449324725595E+03   -0.44932E+03   -0.81753E+00 39064   0.533E+01    0.102E+01
DAV:   2    -0.447369538487E+03    0.19552E+01   -0.40160E+01 39680   0.575E+01    0.123E+01
DAV:   3    -0.446565641024E+03    0.80390E+00   -0.28555E+00 41456   0.179E+01    0.486E+00
DAV:   4    -0.446486982934E+03    0.78658E-01   -0.56673E-01 40576   0.801E+00    0.325E+00
DAV:   5    -0.446454349077E+03    0.32634E-01   -0.21072E-01 41960   0.467E+00    0.218E+00
DAV:   6    -0.446449620137E+03    0.47289E-02   -0.83204E-02 39112   0.357E+00    0.863E-01
DAV:   7    -0.446442979548E+03    0.66406E-02   -0.37960E-02 41264   0.254E+00    0.356E-01
DAV:   8    -0.446444905783E+03   -0.19262E-02   -0.28832E-02 41184   0.116E+00    0.359E-01
DAV:   9    -0.446445076844E+03   -0.17106E-03   -0.35314E-03 41664   0.574E-01    0.318E-01
DAV:  10    -0.446444755805E+03    0.32104E-03   -0.10165E-03 36184   0.542E-01    0.135E-01
DAV:  11    -0.446444825788E+03   -0.69984E-04   -0.79111E-04 39320   0.268E-01    0.662E-02
DAV:  12    -0.446444828822E+03   -0.30343E-05   -0.26700E-04 29728   0.152E-01    0.552E-02
DAV:  13    -0.446444804369E+03    0.24454E-04   -0.31687E-05 21536   0.873E-02    0.520E-02
DAV:  14    -0.446444747786E+03    0.56583E-04   -0.37670E-05 21040   0.854E-02    0.266E-02
DAV:  15    -0.446444737587E+03    0.10199E-04   -0.30367E-05 18824   0.726E-02    0.185E-02
DAV:  16    -0.446444748659E+03   -0.11072E-04   -0.70964E-06 14384   0.626E-02    0.161E-02
DAV:  17    -0.446444740775E+03    0.78839E-05   -0.64329E-06 14696   0.485E-02    0.712E-03
DAV:  18    -0.446444734931E+03    0.58438E-05   -0.47522E-06 14200   0.460E-02
   1 F= -.44644473E+03 E0= -.44643903E+03  d E =-.114108E-01
```

This is critic2's table, with the atoms in order of atomic number. Volumes are in bohr³, each of 0.14818 Å³. The last column has the valence electrons in each basin, and the columns cp, ncp and mult, which label the sites, aren't used. Nor are Pop and Lap, the sums of the whole density and its Laplacian, which the cusps spoil.

```
* Integrated atomic properties
# Integrable properties 1 to 4
# Id   cp   ncp   Name  Z   mult     Volume            Pop             Lap          electrons
  1    1    1      O    8   --   9.81150859E+01  9.32124678E+00  6.39829433E-02  7.34333188E+00
  2    2    2      O    8   --   9.78509142E+01  9.37700928E+00  1.32397250E-01  7.37033698E+00
  3    3    3      O    8   --   9.99414696E+01  9.40478969E+00  2.95294567E-03  7.38511636E+00
  4    4    4      O    8   --   8.83680715E+01  9.24847530E+00  3.16825063E-02  7.25401451E+00
  5    5    5      O    8   --   9.81154245E+01  9.32111166E+00  9.45194705E-02  7.34347366E+00
  6    6    6      O    8   --   9.78959800E+01  9.37766827E+00  2.13894706E-01  7.36915909E+00
  7    7    7      O    8   --   1.00041463E+02  9.40262182E+00  2.01570286E-01  7.38483573E+00
  8    8    8      O    8   --   8.88134303E+01  9.23783720E+00 -1.40489076E+00  7.23971204E+00
  9    9    9      Na   11  --   5.31208566E+01  1.02476411E+01 -4.06863639E-02  6.14420826E+00
  10   10   10     Na   11  --   6.00231469E+01  1.00856171E+01 -1.73468311E-01  6.18120981E+00
  11   11   11     Na   11  --   5.31306823E+01  1.02361404E+01 -2.01580863E-01  6.14427327E+00
  12   12   12     Na   11  --   5.96262637E+01  1.01228156E+01  9.52751910E-02  6.18024529E+00
  13   13   13     Ag   47  --   1.22154155E+02  4.52406271E+01 -3.08475369E-03  1.88914270E+01
  14   14   14     Ag   47  --   1.33171064E+02  4.57858421E+01 -4.46266204E-01  1.87665210E+01
  15   15   15     Ag   47  --   1.25324859E+02  4.53478893E+01  3.40334921E-01  1.89457105E+01
  16   16   16     Ag   47  --   1.29727918E+02  4.53322311E+01 -1.22247152E-01  1.89653861E+01
  17   17   17     In   49  --   7.86345156E+01  4.69011675E+01 -1.72624356E-01  1.11130144E+01
  18   18   18     In   49  --   7.98058647E+01  4.61568010E+01 -3.31907949E-02  1.11455942E+01
  19   19   19     In   49  --   7.88375941E+01  4.60933412E+01 -3.79189866E-02  1.11115072E+01
  20   20   20     In   49  --   7.97992992E+01  4.61247293E+01 -1.78930987E-02  1.11456829E+01
  21   21   21     Hg   80  --   1.92355233E+02  7.61506229E+01  2.30793682E-01  2.03279680E+01
  22   22   22     Hg   80  --   1.56412880E+02  7.88160158E+01  1.55245491E+00  1.98424103E+01
  23   23   23     Hg   80  --   1.91386785E+02  7.59061037E+01 -3.05695274E-01  2.03072333E+01
  24   24   24     Hg   80  --   1.55480763E+02  7.47847319E+01 -3.11896016E-04  2.00976281E+01
------------------------------------------------------------------------------------------------
  Sum                            2.51813372E+03  7.88023077E+02 -2.08281651E-11  2.84000000E+02
```

critic2 took 6.2 s, reading the grids included, with 16 threads (AMD EPYC).

The basins hold 284.000 of the cell's 284 valence electrons, and fill 373.15 of its 373.15 Å³. An atom's charge is the valence count that the calculation gives it, less the electrons N in its basin. Its radius is that of a sphere of the basin's volume.

| Site | Atoms | Fractional position | Valence | N | Charge (e) | Volume (Å³) | Radius (Å) |
| --- | --- | --- | --- | --- | --- | --- | --- |
| Na1 | 1 | 0.579 0.041 0.505 | 7 | 6.144 | +0.856 | 7.87 | 1.23 |
| Na2 | 1 | 0.580 0.286 0.243 | 7 | 6.181 | +0.819 | 8.89 | 1.29 |
| Na3 | 1 | 0.079 0.542 0.505 | 7 | 6.144 | +0.856 | 7.87 | 1.23 |
| Na4 | 1 | 0.079 0.788 0.244 | 7 | 6.180 | +0.820 | 8.84 | 1.28 |
| In1 | 1 | 0.580 0.418 0.633 | 13 | 11.113 | +1.887 | 11.65 | 1.41 |
| In2 | 1 | 0.079 0.164 0.372 | 13 | 11.146 | +1.854 | 11.83 | 1.41 |
| In3 | 1 | 0.080 0.919 0.634 | 13 | 11.111 | +1.889 | 11.68 | 1.41 |
| In4 | 1 | 0.579 0.664 0.372 | 13 | 11.146 | +1.854 | 11.82 | 1.41 |
| Ag1 | 1 | 0.581 0.871 0.896 | 19 | 18.891 | +0.109 | 18.10 | 1.63 |
| Ag2 | 1 | 0.581 0.146 0.791 | 19 | 18.767 | +0.233 | 19.73 | 1.68 |
| Ag3 | 1 | 0.081 0.306 0.898 | 19 | 18.946 | +0.054 | 18.57 | 1.64 |
| Ag4 | 1 | 0.581 0.213 0.006 | 19 | 18.965 | +0.035 | 19.22 | 1.66 |
| Hg1 | 1 | 0.081 0.079 0.119 | 20 | 20.328 | -0.328 | 28.50 | 1.89 |
| Hg2 | 1 | 0.081 0.623 0.797 | 20 | 19.842 | +0.158 | 23.18 | 1.77 |
| Hg3 | 1 | 0.581 0.579 0.123 | 20 | 20.307 | -0.307 | 28.36 | 1.89 |
| Hg4 | 1 | 0.081 0.695 0.999 | 20 | 20.098 | -0.098 | 23.04 | 1.77 |
| O1 | 1 | 0.579 0.349 0.427 | 6 | 7.343 | -1.343 | 14.54 | 1.51 |
| O2 | 1 | 0.080 0.232 0.575 | 6 | 7.370 | -1.370 | 14.50 | 1.51 |
| O3 | 1 | 0.579 0.977 0.314 | 6 | 7.385 | -1.385 | 14.81 | 1.52 |
| O4 | 1 | 0.580 0.103 0.685 | 6 | 7.254 | -1.254 | 13.09 | 1.46 |
| O5 | 1 | 0.079 0.849 0.427 | 6 | 7.343 | -1.343 | 14.54 | 1.51 |
| O6 | 1 | 0.580 0.732 0.575 | 6 | 7.369 | -1.369 | 14.51 | 1.51 |
| O7 | 1 | 0.079 0.477 0.314 | 6 | 7.385 | -1.385 | 14.82 | 1.52 |
| O8 | 1 | 0.080 0.602 0.685 | 6 | 7.240 | -1.240 | 13.16 | 1.46 |

For an error bar the charges were found again in r²SCAN with lighter settings: 500 eV, a 7×4×1 mesh, a grid of 48×80×288 points and no rVV10.

```
* Integrated atomic properties
# Integrable properties 1 to 4
# Id   cp   ncp   Name  Z   mult     Volume            Pop             Lap          electrons
  1    1    1      O    8   --   9.79344946E+01  9.46457629E+00  1.03399378E-01  7.34332219E+00
  2    2    2      O    8   --   9.76174981E+01  9.32457149E+00 -9.13910510E-02  7.36994663E+00
  3    3    3      O    8   --   9.96895111E+01  9.40193769E+00 -2.02164720E-01  7.38422105E+00
  4    4    4      O    8   --   8.81055898E+01  9.25915198E+00  1.11865152E-02  7.25478081E+00
  5    5    5      O    8   --   9.79360678E+01  9.45856824E+00  4.92909889E-02  7.34346393E+00
  6    6    6      O    8   --   9.76587000E+01  9.32832862E+00 -4.61889105E-01  7.36855555E+00
  7    7    7      O    8   --   9.97714418E+01  9.40444335E+00 -6.18653469E-01  7.38373603E+00
  8    8    8      O    8   --   8.85021243E+01  9.23471143E+00 -6.02283971E-01  7.23853549E+00
  9    9    9      Na   11  --   5.30483994E+01  9.99927399E+00 -1.78422985E-01  6.14331522E+00
  10   10   10     Na   11  --   5.99162732E+01  1.05242715E+01  7.67904305E-03  6.17889447E+00
  11   11   11     Na   11  --   5.30570498E+01  9.98608313E+00 -1.24474012E-01  6.14338069E+00
  12   12   12     Na   11  --   5.94948798E+01  1.04318701E+01  1.41029479E-01  6.17834201E+00
  13   13   13     Ag   47  --   1.22097700E+02  4.57672729E+01  3.83174891E-01  1.88922507E+01
  14   14   14     Ag   47  --   1.33275480E+02  4.76988518E+01 -8.08328121E-01  1.87698321E+01
  15   15   15     Ag   47  --   1.25253453E+02  4.51006375E+01  1.33721475E-01  1.89448410E+01
  16   16   16     Ag   47  --   1.29469638E+02  4.81951970E+01  8.08620449E-01  1.89533918E+01
  17   17   17     In   49  --   7.90918841E+01  4.51256008E+01  6.54975554E-02  1.11143561E+01
  18   18   18     In   49  --   8.03028694E+01  4.71560443E+01  5.35988265E-01  1.11474465E+01
  19   19   19     In   49  --   7.93127856E+01  4.50473299E+01 -5.41037767E-02  1.11131036E+01
  20   20   20     In   49  --   8.02967536E+01  4.78893197E+01  5.71185040E-01  1.11475003E+01
  21   21   21     Hg   80  --   1.92315234E+02  7.75193250E+01 -6.11524858E-01  2.03248817E+01
  22   22   22     Hg   80  --   1.56505326E+02  7.69223708E+01  1.10657708E+00  1.98391048E+01
  23   23   23     Hg   80  --   1.91841511E+02  7.71640118E+01  6.50217373E-01  2.03204728E+01
  24   24   24     Hg   80  --   1.55639053E+02  7.55178319E+01 -8.14331459E-01  2.01023207E+01
------------------------------------------------------------------------------------------------
  Sum                            2.51813372E+03  7.94921581E+02  1.05758735E-11  2.83999996E+02
```

critic2 took 3.5 s, reading the grids included, with 16 threads (AMD EPYC).

The error bar is the size of the change in each element's mean. It covers the settings, but neither the functional nor the choice of how to divide space.

| Element | First run (e) | Lighter settings (e) | ± |
| --- | --- | --- | --- |
| Na | +0.838 | +0.839 | 0.002 |
| In | +1.871 | +1.869 | 0.002 |
| Ag | +0.108 | +0.110 | 0.002 |
| Hg | -0.144 | -0.147 | 0.003 |
| O | -1.336 | -1.336 | 0.000 |

Hirshfeld's rule divides space otherwise. It shares the density at each point among the atoms in proportion to their free, neutral densities, and usually gives smaller charges. Here it was applied to the smooth valence density of the first run.

```
* Integrated atomic properties
# Integrable properties 1 to 4
# Id   cp   ncp   Name  Z   mult     Volume            Pop             Lap          electrons
  1    1    1      O    8   --   5.67981824E+01  8.34195513E+00 -2.45181211E+00  6.35710330E+00
  2    2    2      O    8   --   5.70385889E+01  8.40681701E+00 -2.40640579E+00  6.39467275E+00
  3    3    3      O    8   --   5.76049395E+01  8.42282988E+00 -2.41031549E+00  6.39773341E+00
  4    4    4      O    8   --   5.49216164E+01  8.36714641E+00 -2.22291734E+00  6.36402696E+00
  5    5    5      O    8   --   5.67976203E+01  8.34183989E+00 -2.45173493E+00  6.35727876E+00
  6    6    6      O    8   --   5.70652553E+01  8.40810611E+00 -2.40586291E+00  6.39412662E+00
  7    7    7      O    8   --   5.76596038E+01  8.42046731E+00 -2.41153945E+00  6.39723378E+00
  8    8    8      O    8   --   5.54025033E+01  8.36609044E+00 -2.24560652E+00  6.35922327E+00
  9    9    9      Na   11  --   8.86926646E+01  1.08860245E+01  1.63822129E+00  6.77286187E+00
  10   10   10     Na   11  --   1.07015784E+02  1.07583256E+01  1.42665043E+00  6.84686003E+00
  11   11   11     Na   11  --   8.86906556E+01  1.08744629E+01  1.63784469E+00  6.77285420E+00
  12   12   12     Na   11  --   1.06518512E+02  1.07964545E+01  1.42924186E+00  6.84674616E+00
  13   13   13     Ag   47  --   1.26791697E+02  4.53403900E+01  1.13805617E-01  1.89893561E+01
  14   14   14     Ag   47  --   1.38796224E+02  4.59283584E+01  3.31472802E-01  1.89076630E+01
  15   15   15     Ag   47  --   1.27948800E+02  4.54129470E+01  9.24274163E-02  1.90096891E+01
  16   16   16     Ag   47  --   1.32410908E+02  4.53999467E+01  1.06690170E-01  1.90312118E+01
  17   17   17     In   49  --   1.29790272E+02  4.82950766E+01  3.51036894E+00  1.25263685E+01
  18   18   18     In   49  --   1.27377656E+02  4.74787126E+01  3.24057737E+00  1.24894133E+01
  19   19   19     In   49  --   1.30635703E+02  4.74857809E+01  3.50638731E+00  1.25234910E+01
  20   20   20     In   49  --   1.27358424E+02  4.74468247E+01  3.24120772E+00  1.24896872E+01
  21   21   21     Hg   80  --   1.63858033E+02  7.58081955E+01 -5.89762447E-01  1.99881563E+01
  22   22   22     Hg   80  --   1.54726272E+02  7.87980926E+01  9.46865713E-02  1.98273181E+01
  23   23   23     Hg   80  --   1.64078534E+02  7.55775702E+01 -5.95442420E-01  1.99810885E+01
  24   24   24     Hg   80  --   1.50155269E+02  7.46606622E+01 -1.78182797E-01  1.99758360E+01
------------------------------------------------------------------------------------------------
  Sum                            2.51813372E+03  7.88023077E+02  3.64388242E-11  2.84000000E+02
```

critic2 took 19.6 s, reading the grids included, with 16 threads (AMD EPYC).

| Element | Valence | Mean N | Hirshfeld charge (e) | Bader charge (e) |
| --- | --- | --- | --- | --- |
| Na | 7 | 6.810 | +0.190 | +0.838 |
| In | 13 | 12.507 | +0.493 | +1.871 |
| Ag | 19 | 18.984 | +0.016 | +0.108 |
| Hg | 20 | 19.943 | +0.057 | -0.144 |
| O | 6 | 6.378 | -0.378 | -1.336 |

The nominal charges are oxidation states that were assumed with the composition, and not calculated, so they need not be this structure's. Against them the mean Bader charges are Na +0.84 for +1 (84%), In +1.87 for +1 (187%), Ag +0.11 for +1 (11%), Hg -0.14 for +1 (the opposite sign) and O -1.34 for -2 (67%).

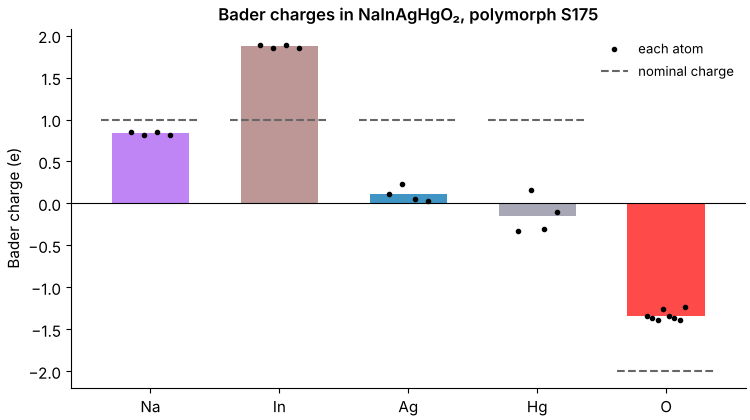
The Bader charge of each atom (dots) and each element's mean (bars), with the assumed nominal charges (dashed).

Neighbours are pairs with no third atom in the sphere that they span, and within 1.2 times either atom's nearest distance, with each distance scaled by the two covalent radii. A contact with under a fifth of the density of the densest one between the same elements is left out, as is one whose line dips twice. Along each pair's straight line the density of all electrons was interpolated, and its least value found. That lies close to the bond critical point of an unbent bond. It is low where closed shells touch, and higher where electrons are shared. Its place divides the distance into two radii.

| Pair | Distance (Å) | In the cell | Least density (e/Å³) | First radius (Å) | Second radius (Å) |
| --- | --- | --- | --- | --- | --- |
| In3–O4 | 2.145 | 2 | 0.549 | 1.09 | 1.05 |
| In1–O4 | 2.147 | 1 | 0.548 | 1.09 | 1.05 |
| In3–O8 | 2.149 | 1 | 0.543 | 1.10 | 1.05 |
| In1–O8 | 2.152 | 2 | 0.540 | 1.10 | 1.05 |
| In2–O5 | 2.176 | 1 | 0.518 | 1.11 | 1.07 |
| In2–O1 | 2.176 | 1 | 0.517 | 1.11 | 1.07 |
| In4–O1 | 2.176 | 1 | 0.517 | 1.11 | 1.07 |
| In2–O1 | 2.177 | 1 | 0.517 | 1.11 | 1.07 |
| In4–O5 | 2.177 | 2 | 0.516 | 1.11 | 1.07 |
| In1–O6 | 2.219 | 1 | 0.471 | 1.13 | 1.09 |
| In1–O2 | 2.222 | 2 | 0.469 | 1.13 | 1.09 |
| In2–O7 | 2.225 | 1 | 0.465 | 1.13 | 1.09 |
| In4–O7 | 2.225 | 1 | 0.465 | 1.13 | 1.09 |
| In4–O3 | 2.225 | 1 | 0.465 | 1.13 | 1.09 |
| In2–O3 | 2.226 | 2 | 0.464 | 1.14 | 1.09 |
| In3–O6 | 2.226 | 1 | 0.464 | 1.14 | 1.09 |
| In4–O7 | 2.226 | 1 | 0.465 | 1.14 | 1.09 |
| In3–O2 | 2.227 | 1 | 0.463 | 1.14 | 1.09 |
| In3–O6 | 2.227 | 1 | 0.464 | 1.14 | 1.09 |
| Ag2–O4 | 2.198 | 1 | 0.469 | 1.14 | 1.06 |
| Hg2–O8 | 2.313 | 1 | 0.428 | 1.23 | 1.09 |
| Ag1–Ag2 | 2.782 | 1 | 0.256 | 1.39 | 1.39 |
| Ag2–Ag3 | 2.817 | 2 | 0.241 | 1.41 | 1.41 |
| Ag1–Ag4 | 2.840 | 1 | 0.229 | 1.42 | 1.42 |
| Ag3–Ag4 | 2.851 | 2 | 0.224 | 1.43 | 1.43 |
| Ag1–Ag3 | 2.916 | 2 | 0.203 | 1.46 | 1.46 |
| Ag1–Ag1 | 3.228 | 1 | 0.121 | 1.61 | 1.61 |
| Ag2–Ag2 | 3.228 | 1 | 0.116 | 1.61 | 1.61 |
| Ag3–Ag3 | 3.228 | 1 | 0.130 | 1.61 | 1.61 |
| Ag4–Ag4 | 3.228 | 1 | 0.123 | 1.61 | 1.61 |
| Ag3–Hg2 | 2.864 | 1 | 0.249 | 1.37 | 1.49 |
| Ag1–Hg2 | 2.873 | 2 | 0.243 | 1.38 | 1.49 |
| Ag3–Hg4 | 2.881 | 1 | 0.238 | 1.38 | 1.50 |
| Ag1–Hg4 | 2.913 | 2 | 0.226 | 1.40 | 1.51 |
| Ag4–Hg1 | 3.003 | 1 | 0.191 | 1.47 | 1.53 |
| Ag4–Hg1 | 3.004 | 1 | 0.190 | 1.47 | 1.53 |
| Ag4–Hg3 | 3.026 | 1 | 0.182 | 1.48 | 1.54 |
| Ag2–Hg2 | 3.107 | 1 | 0.161 | 1.52 | 1.58 |
| Ag2–Hg2 | 3.108 | 1 | 0.160 | 1.52 | 1.59 |
| Ag4–Hg4 | 3.154 | 2 | 0.154 | 1.51 | 1.64 |
| Ag4–Hg4 | 3.307 | 1 | 0.122 | 1.59 | 1.72 |
| Ag4–Hg4 | 3.308 | 1 | 0.122 | 1.59 | 1.72 |
| Ag2–Hg2 | 3.352 | 1 | 0.108 | 1.64 | 1.71 |
| Ag2–Hg2 | 3.353 | 1 | 0.108 | 1.64 | 1.71 |
| Hg1–Hg4 | 3.144 | 1 | 0.171 | 1.57 | 1.57 |
| Hg3–Hg4 | 3.152 | 1 | 0.169 | 1.58 | 1.58 |
| Hg3–Hg4 | 3.154 | 1 | 0.168 | 1.58 | 1.58 |
| Hg1–Hg3 | 3.222 | 1 | 0.152 | 1.61 | 1.61 |
| Hg1–Hg3 | 3.224 | 1 | 0.152 | 1.61 | 1.61 |
| Hg1–Hg1 | 3.228 | 1 | 0.152 | 1.61 | 1.61 |
| Hg2–Hg2 | 3.228 | 1 | 0.147 | 1.61 | 1.61 |
| Hg3–Hg3 | 3.228 | 1 | 0.150 | 1.61 | 1.61 |
| Hg4–Hg4 | 3.228 | 1 | 0.150 | 1.61 | 1.61 |
| Hg1–Hg3 | 3.231 | 1 | 0.149 | 1.62 | 1.62 |
| Hg1–Hg3 | 3.233 | 1 | 0.149 | 1.62 | 1.62 |
| Na1–O2 | 2.353 | 1 | 0.140 | 1.06 | 1.29 |
| Na1–O6 | 2.355 | 1 | 0.140 | 1.06 | 1.30 |
| Na3–O2 | 2.355 | 1 | 0.140 | 1.06 | 1.30 |
| Na3–O6 | 2.355 | 1 | 0.140 | 1.06 | 1.30 |
| Na1–O2 | 2.356 | 1 | 0.139 | 1.06 | 1.30 |
| Na4–O3 | 2.356 | 2 | 0.140 | 1.06 | 1.30 |
| Na2–O3 | 2.358 | 1 | 0.139 | 1.06 | 1.30 |
| Na3–O6 | 2.358 | 1 | 0.139 | 1.06 | 1.30 |
| Na4–O7 | 2.361 | 1 | 0.138 | 1.06 | 1.30 |
| Na2–O7 | 2.362 | 2 | 0.138 | 1.06 | 1.30 |
| Na3–O5 | 2.469 | 1 | 0.104 | 1.11 | 1.36 |
| Na1–O5 | 2.470 | 1 | 0.104 | 1.11 | 1.36 |
| Na3–O1 | 2.470 | 1 | 0.104 | 1.11 | 1.36 |
| Na1–O5 | 2.472 | 1 | 0.103 | 1.11 | 1.36 |
| Na3–O1 | 2.472 | 1 | 0.103 | 1.11 | 1.36 |
| Na1–O1 | 2.473 | 1 | 0.103 | 1.11 | 1.36 |
| Na2–Hg3 | 3.115 | 1 | 0.071 | 1.21 | 1.90 |
| Na4–Hg3 | 3.121 | 1 | 0.071 | 1.19 | 1.94 |
| Na4–Hg3 | 3.126 | 1 | 0.070 | 1.19 | 1.94 |
| Na2–Hg1 | 3.169 | 1 | 0.067 | 1.20 | 1.96 |
| Na2–Hg1 | 3.175 | 1 | 0.066 | 1.21 | 1.97 |
| Na4–Hg1 | 3.175 | 1 | 0.066 | 1.21 | 1.97 |
| Na2–Na4 | 3.219 | 1 | 0.035 | 1.61 | 1.61 |
| Na2–Na4 | 3.220 | 1 | 0.035 | 1.61 | 1.61 |
| Na1–Na3 | 3.224 | 2 | 0.035 | 1.61 | 1.61 |
| Na1–Na1 | 3.228 | 1 | 0.035 | 1.61 | 1.61 |
| Na2–Na2 | 3.228 | 1 | 0.035 | 1.61 | 1.61 |
| Na3–Na3 | 3.228 | 1 | 0.035 | 1.61 | 1.61 |
| Na4–Na4 | 3.228 | 1 | 0.035 | 1.61 | 1.61 |
| Na1–Na3 | 3.230 | 2 | 0.035 | 1.61 | 1.61 |
| Na2–Na4 | 3.234 | 2 | 0.035 | 1.62 | 1.62 |

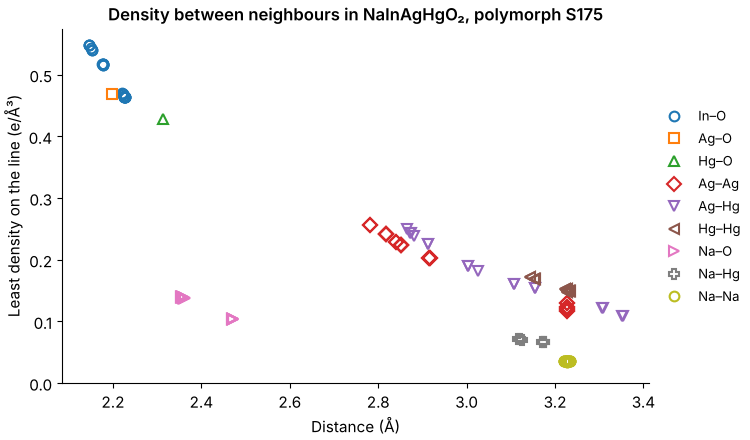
The least electron density on the straight line between each pair of neighbours, against their distance.

This is the density in e/Å³ along the densest contact of each pair of elements, against the share of the way from the first atom to the second.

| Share | In–O, 2.14 Å | Ag–O, 2.20 Å | Hg–O, 2.31 Å | Ag–Ag, 2.78 Å | Ag–Hg, 2.86 Å | Hg–Hg, 3.14 Å | Na–O, 2.35 Å | Na–Hg, 3.12 Å | Na–Na, 3.23 Å |
| --- | --- | --- | --- | --- | --- | --- | --- | --- | --- |
| 0.15 | 28 | 23.6 | 41.9 | 15.8 | 15.2 | 15.5 | 10.9 | 4.52 | 3.97 |
| 0.20 | 18.2 | 14.8 | 16.5 | 8.16 | 7.46 | 6.12 | 4.43 | 1.33 | 1.11 |
| 0.25 | 9.86 | 8.58 | 8.4 | 3.47 | 3.06 | 2.38 | 1.75 | 0.409 | 0.33 |
| 0.30 | 4.68 | 4.31 | 4.11 | 1.49 | 1.29 | 1.01 | 0.71 | 0.149 | 0.113 |
| 0.35 | 2.21 | 2.11 | 2.02 | 0.716 | 0.614 | 0.496 | 0.313 | 0.0794 | 0.0537 |
| 0.40 | 1.13 | 1.08 | 1.06 | 0.406 | 0.352 | 0.282 | 0.172 | 0.0721 | 0.0391 |
| 0.45 | 0.69 | 0.639 | 0.629 | 0.287 | 0.262 | 0.195 | 0.14 | 0.0892 | 0.036 |
| 0.50 | 0.554 | 0.481 | 0.455 | 0.256 | 0.254 | 0.171 | 0.17 | 0.125 | 0.0355 |
| 0.55 | 0.586 | 0.49 | 0.435 | 0.289 | 0.311 | 0.197 | 0.252 | 0.19 | 0.036 |
| 0.60 | 0.751 | 0.628 | 0.534 | 0.411 | 0.461 | 0.286 | 0.4 | 0.306 | 0.0391 |
| 0.65 | 1.09 | 0.932 | 0.78 | 0.723 | 0.802 | 0.499 | 0.666 | 0.543 | 0.0536 |
| 0.70 | 1.68 | 1.49 | 1.26 | 1.5 | 1.6 | 1.02 | 1.15 | 1.08 | 0.113 |
| 0.75 | 2.64 | 2.42 | 2.11 | 3.49 | 3.6 | 2.38 | 1.99 | 2.47 | 0.33 |
| 0.80 | 4.11 | 3.88 | 3.51 | 8.19 | 8.56 | 6.11 | 3.39 | 6.27 | 1.11 |
| 0.85 | 6.05 | 5.87 | 5.51 | 15.8 | 20.1 | 15.5 | 5.42 | 15.8 | 3.97 |

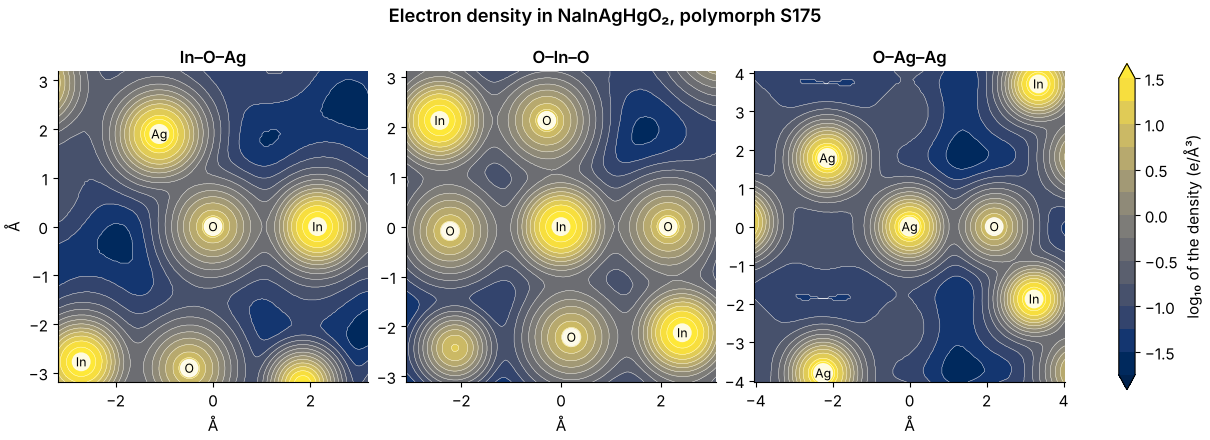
The density of all electrons in planes through In–O–Ag, O–In–O and O–Ag–Ag, with contours a quarter of a decade apart. Atoms within 0.35 Å of a plane are labelled.

The electron localisation function, ELF, is near 1 where electrons pair, 0.5 in a uniform gas, and near 0 between closed shells. It was found from the smooth valence orbitals on a grid of 20×36×126 points, so it is only qualitative near a nucleus, and means nothing inside the cores. These are its values along the same lines.

| Share | In–O | Ag–O | Hg–O | Ag–Ag | Ag–Hg | Hg–Hg | Na–O | Na–Hg | Na–Na |
| --- | --- | --- | --- | --- | --- | --- | --- | --- | --- |
| 0.25 | 0.06 | 0.62 | 0.60 | 0.55 | 0.54 | 0.48 | 0.33 | 0.26 | 0.23 |
| 0.30 | 0.14 | 0.56 | 0.53 | 0.41 | 0.39 | 0.38 | 0.28 | 0.06 | 0.04 |
| 0.35 | 0.20 | 0.44 | 0.43 | 0.28 | 0.25 | 0.30 | 0.11 | 0.02 | 0.01 |
| 0.40 | 0.20 | 0.27 | 0.31 | 0.20 | 0.17 | 0.24 | 0.03 | 0.06 | 0.01 |
| 0.45 | 0.16 | 0.14 | 0.19 | 0.17 | 0.15 | 0.18 | 0.03 | 0.22 | 0.02 |
| 0.50 | 0.17 | 0.11 | 0.13 | 0.16 | 0.19 | 0.15 | 0.14 | 0.38 | 0.02 |
| 0.55 | 0.30 | 0.21 | 0.19 | 0.17 | 0.26 | 0.19 | 0.44 | 0.40 | 0.02 |
| 0.60 | 0.57 | 0.45 | 0.39 | 0.21 | 0.31 | 0.25 | 0.67 | 0.38 | 0.01 |
| 0.65 | 0.77 | 0.72 | 0.66 | 0.28 | 0.36 | 0.30 | 0.78 | 0.37 | 0.01 |
| 0.70 | 0.83 | 0.84 | 0.81 | 0.41 | 0.43 | 0.38 | 0.83 | 0.40 | 0.04 |
| 0.75 | 0.84 | 0.84 | 0.84 | 0.55 | 0.51 | 0.48 | 0.84 | 0.48 | 0.23 |

| Pair | Mean ELF where the density is least |
| --- | --- |
| In–O | 0.17 |
| Ag–O | 0.13 |
| Hg–O | 0.15 |
| Ag–Ag | 0.15 |
| Ag–Hg | 0.14 |
| Hg–Hg | 0.14 |
| Na–O | 0.02 |
| Na–Hg | 0.04 |
| Na–Na | 0.03 |

Its maxima above 0.6 that lie over 0.45 Å from every nucleus mark bonding pairs, lone pairs, or the closed outer shell of an anion or a cation. One this close to a heavy atom can lie inside its core. In a void with almost no density the function is unreliable. Those over 0.5 Å beyond the nearest atom's covalent radius aren't listed. This is the highest beside each site.

| Nearest site | ELF | Fractional position | Distance (Å) | Next nearest | Its distance (Å) |
| --- | --- | --- | --- | --- | --- |
| O5 | 0.86 | 0.100 0.889 0.452 | 0.56 | Na1 | 2.04 |
| O1 | 0.86 | 0.600 0.389 0.452 | 0.56 | Na3 | 2.04 |
| O6 | 0.86 | 0.550 0.722 0.548 | 0.57 | Na3 | 1.99 |
| O7 | 0.86 | 0.100 0.472 0.286 | 0.58 | Na2 | 2.02 |
| O2 | 0.86 | 0.050 0.222 0.548 | 0.57 | Na1 | 1.99 |
| O3 | 0.86 | 0.600 0.972 0.286 | 0.58 | Na4 | 2.01 |
| O8 | 0.85 | 0.250 0.556 0.683 | 0.61 | In1 | 1.62 |
| O4 | 0.85 | 0.750 0.056 0.683 | 0.61 | In3 | 1.61 |
| Ag2 | 0.63 | 0.650 0.167 0.770 | 0.52 | O4 | 1.78 |
| Ag4 | 0.62 | 0.450 0.167 0.000 | 0.51 | Ag3 | 2.61 |
| Ag1 | 0.62 | 0.600 0.778 0.897 | 0.52 | Hg2 | 2.67 |
| Ag3 | 0.62 | 0.100 0.389 0.889 | 0.52 | Hg2 | 2.41 |
| Hg2 | 0.60 | 0.150 0.639 0.778 | 0.47 | O8 | 1.92 |

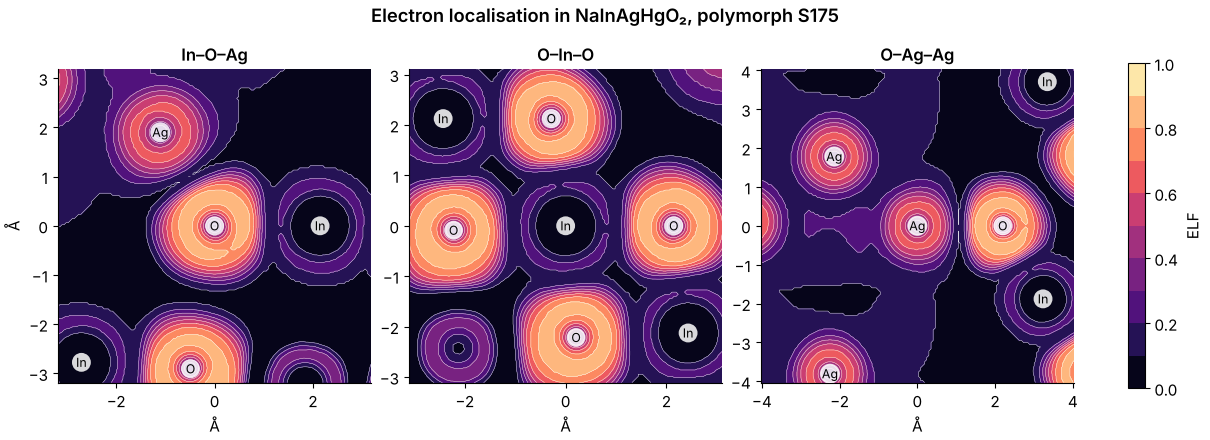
The electron localisation function of the valence electrons in planes through In–O–Ag, O–In–O and O–Ag–Ag. Atoms within 0.35 Å of a plane are labelled, and values inside their cores mean nothing. Any specks or ragged edges where the density is low are numerical noise.

VASP averages an electron's electrostatic energy in the smooth density over a small sphere round each nucleus. Between atoms of one element, a lower energy tends to bind the core electrons more tightly. It isn't a core level, which also feels exchange and correlation, and the true shape of the atom's own shells inside its sphere. So calculated core levels can split by more or less. These are VASP's values in eV, with the atoms in order of atomic number.

```
 average (electrostatic) potential at core
       1-119.0589       2-118.0176       3-119.1368       4-118.3615       5-119.0586
       6-118.0260       7-119.1318       8-118.4043       9 -47.8459      10 -49.0272
      11 -47.8508      12 -49.0272      13 -94.3266      14 -93.8063      15 -94.2331
      16 -94.2416      17 -77.6083      18 -78.7096      19 -77.5997      20 -78.7076
      21 -95.6423      22 -95.4003      23 -95.6544      24 -95.6417
```

| Site | Energy at the core (eV) | Below the element's mean (eV) | Madelung potential of the Bader charges (V) | Of the nominal charges (V) |
| --- | --- | --- | --- | --- |
| Na1 | -47.846 | -0.59 | -9.95 | -115.08 |
| Na2 | -49.027 | +0.59 | -3.84 | -5.79 |
| Na3 | -47.851 | -0.59 | -9.93 | -115.07 |
| Na4 | -49.027 | +0.59 | -3.85 | -5.99 |
| In1 | -77.608 | -0.55 | -21.84 | -94.73 |
| In2 | -78.710 | +0.55 | -16.12 | -91.94 |
| In3 | -77.600 | -0.56 | -21.86 | -94.50 |
| In4 | -78.708 | +0.55 | -16.12 | -91.90 |
| Ag1 | -94.327 | +0.17 | -1.73 | +81.69 |
| Ag2 | -93.806 | -0.35 | -5.23 | +18.51 |
| Ag3 | -94.233 | +0.08 | -1.24 | +82.47 |
| Ag4 | -94.242 | +0.09 | -2.38 | +101.03 |
| Hg1 | -95.642 | +0.06 | +2.15 | +73.73 |
| Hg2 | -95.400 | -0.18 | -4.43 | +22.62 |
| Hg3 | -95.654 | +0.07 | +2.12 | +72.19 |
| Hg4 | -95.642 | +0.06 | -1.44 | +100.64 |
| O1 | -119.059 | +0.41 | +17.34 | -75.33 |
| O2 | -118.018 | -0.63 | +14.43 | -77.72 |
| O3 | -119.137 | +0.49 | +19.93 | -26.03 |
| O4 | -118.362 | -0.29 | +11.05 | -33.15 |
| O5 | -119.059 | +0.41 | +17.34 | -75.32 |
| O6 | -118.026 | -0.62 | +14.41 | -77.69 |
| O7 | -119.132 | +0.48 | +19.91 | -26.04 |
| O8 | -118.404 | -0.25 | +10.73 | -33.29 |

The Madelung potentials are Ewald sums over point charges at the other nuclei. A higher one binds electrons more tightly, but it leaves out the atom's own charge and the shapes of its neighbours, so it need not follow small shifts. Their energy, E = ½ Σ qV, is -7.03 eV per atom with the Bader charges and 16.40 with the nominal ones.

## Thermal expansion and heat capacity of polymorph S175

The phonons here are calculated in the learned interatomic potential that was used for the structure search.

A harmonic crystal doesn't expand. A real one does because its frequencies change with strain, so that straining it can lower the phonons' free energy at the cost of some elastic energy. Two routes are taken. The first expands to first order about the static structure, which gives every direction. The second finds the least of the free energy over several volumes, which also gives the bulk modulus against temperature, but it keeps the static shape of the cell at each volume. Neither includes the change of frequency that the phonons' own amplitudes bring.

### Polymorph S175

The structure (Pm, 24 atoms) was taken from DFT and relaxed again in the learned potential, since phonons need a structure at rest in the forces that are used. Its volume went from 15.548 to 15.355 Å³ per atom, a change of −1.2%, and the furthest that an atom moved within the cell was 0.055 Å. The conventional cell is then a = 5.548, b = 3.202 and c = 20.829 Å, with α = 90.0°, β = 95.2° and γ = 90.0°.

The force constants come from moving each of the 24 atoms of the primitive cell by ±0.02 Å along three axes, in a supercell of 2688 atoms whose shortest repeat is 36.4 Å. On a mesh of 20×12×4 wave vectors, which avoids Γ, the frequencies reach 17.72 THz and average 6.80 THz. The lowest is 0.19 THz, so none is imaginary.

The mesh's modes are spread as follows, per atom of the crystal. Each mode is divided among the elements by their shares of its kinetic energy.

| Frequency (THz) | All | O | Na | Ag | In | Hg |
| --- | --- | --- | --- | --- | --- | --- |
| 0.00 to 0.59 | 0.0438 | 0.0002 | 0.0002 | 0.0155 | 0.0008 | 0.0270 |
| 0.59 to 1.18 | 0.2200 | 0.0009 | 0.0008 | 0.0735 | 0.0033 | 0.1414 |
| 1.18 to 1.77 | 0.2495 | 0.0022 | 0.0017 | 0.0703 | 0.0090 | 0.1663 |
| 1.77 to 2.36 | 0.1874 | 0.0036 | 0.0024 | 0.0792 | 0.0157 | 0.0866 |
| 2.36 to 2.95 | 0.1681 | 0.0064 | 0.0043 | 0.0811 | 0.0329 | 0.0435 |
| 2.95 to 3.54 | 0.1527 | 0.0082 | 0.0063 | 0.0528 | 0.0711 | 0.0142 |
| 3.54 to 4.13 | 0.1603 | 0.0077 | 0.0122 | 0.0429 | 0.0847 | 0.0128 |
| 4.13 to 4.73 | 0.1655 | 0.0056 | 0.0485 | 0.0586 | 0.0477 | 0.0051 |
| 4.73 to 5.32 | 0.1372 | 0.0047 | 0.0780 | 0.0167 | 0.0371 | 0.0008 |
| 5.32 to 5.91 | 0.1336 | 0.0051 | 0.0820 | 0.0058 | 0.0397 | 0.0011 |
| 5.91 to 6.50 | 0.0895 | 0.0028 | 0.0603 | 0.0016 | 0.0244 | 0.0004 |
| 6.50 to 7.09 | 0.1215 | 0.0036 | 0.0915 | 0.0007 | 0.0254 | 0.0003 |
| 7.09 to 7.68 | 0.1191 | 0.0048 | 0.0779 | 0.0003 | 0.0359 | 0.0001 |
| 7.68 to 8.27 | 0.0480 | 0.0030 | 0.0245 | 0.0003 | 0.0202 | 0.0001 |
| 8.27 to 8.86 | 0.0038 | 0.0003 | 0.0016 | 0.0000 | 0.0019 | 0.0000 |
| 9.45 to 10.04 | 0.0332 | 0.0310 | 0.0009 | 0.0000 | 0.0014 | 0.0000 |
| 10.04 to 10.63 | 0.0918 | 0.0873 | 0.0019 | 0.0000 | 0.0025 | 0.0000 |
| 10.63 to 11.22 | 0.1259 | 0.1180 | 0.0010 | 0.0000 | 0.0068 | 0.0000 |
| 11.22 to 11.81 | 0.1120 | 0.1045 | 0.0006 | 0.0001 | 0.0067 | 0.0000 |
| 11.81 to 12.40 | 0.0834 | 0.0767 | 0.0004 | 0.0000 | 0.0064 | 0.0000 |
| 12.40 to 12.99 | 0.0889 | 0.0819 | 0.0003 | 0.0000 | 0.0066 | 0.0000 |
| 12.99 to 13.59 | 0.0852 | 0.0784 | 0.0004 | 0.0000 | 0.0064 | 0.0000 |
| 13.59 to 14.18 | 0.0552 | 0.0519 | 0.0001 | 0.0000 | 0.0031 | 0.0000 |
| 14.18 to 14.77 | 0.0810 | 0.0783 | 0.0002 | 0.0000 | 0.0024 | 0.0000 |
| 14.77 to 15.36 | 0.0723 | 0.0693 | 0.0003 | 0.0001 | 0.0025 | 0.0000 |
| 15.36 to 15.95 | 0.0544 | 0.0534 | 0.0002 | 0.0001 | 0.0008 | 0.0000 |
| 15.95 to 16.54 | 0.0864 | 0.0822 | 0.0010 | 0.0001 | 0.0030 | 0.0000 |
| 16.54 to 17.13 | 0.0193 | 0.0181 | 0.0002 | 0.0001 | 0.0008 | 0.0000 |
| 17.13 to 17.72 | 0.0111 | 0.0102 | 0.0001 | 0.0001 | 0.0006 | 0.0000 |

#### Heat capacity and entropy

With x = hν/kT, a mode adds k·x²eˣ/(eˣ − 1)² to the heat capacity, k[x/(eˣ − 1) − ln(1 − e⁻ˣ)] to the entropy, and hν/2 + kT ln(1 − e⁻ˣ) to the free energy. These are averaged over the mesh, and given per atom. The mean square frequency is 70.06 THz², which corresponds to a Debye temperature of (h/k)·√(5⟨ν²⟩/3) = 519 K.

| T (K) | Free energy (meV) | Energy (meV) | Entropy (k) | Cv (k) | Cv (J/(g K)) |
| --- | --- | --- | --- | --- | --- |
| 0 | 42.19 | 42.19 | 0.0000 | 0.0000 | 0.0000 |
| 30 | 41.86 | 42.79 | 0.3628 | 0.5615 | 0.0586 |
| 40 | 41.46 | 43.37 | 0.5522 | 0.7607 | 0.0794 |
| 50 | 40.90 | 44.10 | 0.7414 | 0.9389 | 0.0979 |
| 75 | 38.81 | 46.53 | 1.1949 | 1.3058 | 0.1362 |
| 100 | 35.78 | 49.67 | 1.6114 | 1.5942 | 0.1663 |
| 125 | 31.89 | 53.37 | 1.9935 | 1.8313 | 0.1910 |
| 150 | 27.22 | 57.53 | 2.3453 | 2.0270 | 0.2114 |
| 200 | 15.73 | 66.93 | 2.9709 | 2.3159 | 0.2416 |
| 250 | 1.74 | 77.34 | 3.5094 | 2.5047 | 0.2613 |
| 300 | −14.41 | 88.42 | 3.9779 | 2.6296 | 0.2743 |
| 350 | −32.46 | 99.95 | 4.3900 | 2.7147 | 0.2832 |
| 400 | −52.18 | 111.78 | 4.7566 | 2.7745 | 0.2894 |
| 450 | −73.39 | 123.83 | 5.0860 | 2.8178 | 0.2939 |
| 500 | −95.96 | 136.05 | 5.3847 | 2.8500 | 0.2973 |
| 600 | −144.68 | 160.81 | 5.9085 | 2.8935 | 0.3018 |
| 700 | −197.58 | 185.87 | 6.3567 | 2.9207 | 0.3047 |
| 800 | −254.08 | 211.12 | 6.7480 | 2.9388 | 0.3065 |
| 900 | −313.75 | 236.50 | 7.0949 | 2.9513 | 0.3078 |
| 1000 | −376.25 | 261.97 | 7.4063 | 2.9604 | 0.3088 |

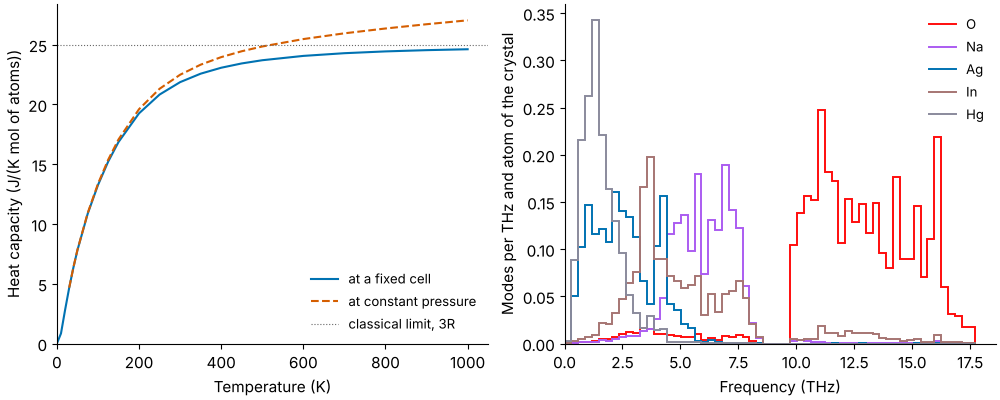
The lattice's heat capacity in S175 (left), and the density of the phonons from which it comes, divided among the elements by their shares of each mode's kinetic energy (right).

#### Stiffness

The cell was strained by ±0.6% in each of the six Voigt directions, with shears as engineering strains, and its atoms were relaxed each time. x, y and z are the Cartesian axes in which the conventional cell's unit vectors are a = (0.000, 1.000, 0.000), b = (−1.000, 0.000, 0.000), c = (0.000, −0.091, 0.996). Stresses are in GPa, and positive in tension.

| Strain | xx | yy | zz | yz | xz | xy | Energy (meV/atom) | Largest shift (Å) |
| --- | --- | --- | --- | --- | --- | --- | --- | --- |
| +xx | 0.859 | 0.348 | 0.265 | 0.006 | 0.000 | 0.000 | 0.250 | 0.010 |
| −xx | −0.895 | −0.359 | −0.277 | −0.008 | 0.000 | 0.000 | 0.257 | 0.010 |
| +yy | 0.345 | 0.840 | 0.265 | −0.007 | 0.000 | 0.000 | 0.244 | 0.014 |
| −yy | −0.362 | −0.868 | −0.277 | 0.009 | 0.000 | 0.000 | 0.249 | 0.014 |
| +zz | 0.259 | 0.259 | 0.823 | 0.001 | 0.000 | 0.000 | 0.240 | 0.013 |
| −zz | −0.282 | −0.283 | −0.865 | −0.002 | 0.000 | 0.000 | 0.248 | 0.012 |
| +yz | 0.006 | −0.008 | −0.003 | 0.134 | 0.000 | 0.000 | 0.040 | 0.017 |
| −yz | −0.008 | 0.007 | −0.005 | −0.135 | 0.000 | 0.000 | 0.040 | 0.017 |
| +xz | 0.000 | −0.002 | −0.005 | 0.000 | 0.123 | 0.007 | 0.037 | 0.020 |
| −xz | 0.000 | −0.002 | −0.004 | 0.000 | −0.123 | −0.007 | 0.037 | 0.020 |
| +xy | 0.000 | −0.003 | 0.000 | 0.000 | 0.007 | 0.258 | 0.075 | 0.008 |
| −xy | 0.000 | −0.003 | 0.000 | 0.000 | −0.007 | −0.258 | 0.075 | 0.008 |

Each column of the stiffness is the difference between two such stresses over 0.012. So C₁₁ = (0.859 − (−0.895))/0.012 = 146.1 GPa. Making the matrix symmetric and giving it the relaxed structure's symmetry changes no entry by more than 0.1 GPa.

| C (GPa) | xx | yy | zz | yz | xz | xy |
| --- | --- | --- | --- | --- | --- | --- |
| xx | 146.1 | 58.9 | 45.1 | 1.2 | 0.0 | 0.0 |
| yy | 58.9 | 142.3 | 45.1 | −1.3 | 0.0 | 0.0 |
| zz | 45.1 | 45.1 | 140.7 | 0.2 | 0.0 | 0.0 |
| yz | 1.2 | −1.3 | 0.2 | 22.4 | 0.0 | 0.0 |
| xz | 0.0 | 0.0 | 0.0 | 0.0 | 20.5 | 1.2 |
| xy | 0.0 | 0.0 | 0.0 | 0.0 | 1.2 | 43.0 |

Its least eigenvalue is 20.5 GPa, so it resists every strain. Its inverse is the compliance S, and one over the sum of S's upper left nine entries is the static bulk modulus under even pressure, 80.6 GPa.

#### Grüneisen parameters

The force constants were calculated again in each of the twelve strained cells. A mode with eigenvector e and angular frequency ω then has γᵢ = −⟨e|∂D/∂εᵢ|e⟩/(2ω²) = −∂ln ω/∂εᵢ, where D is the dynamical matrix, and its volume parameter is the mean of γ along x, y and z. The optical modes at Γ are these. Each tensor is given the relaxed structure's symmetry, since a supercell can have less. Modes within 0.005 THz share their mean. No separate long-range electric term is added to the phonons, so the splitting of longitudinal from transverse optical modes is missing at Γ and rough near it.

| Mode | THz | Mostly | γ xx | γ yy | γ zz | γ volume |
| --- | --- | --- | --- | --- | --- | --- |
| 4 | 0.60 | Hg 53% | −0.98 | 1.90 | 3.29 | 1.40 |
| 5 | 0.66 | In 38% | 0.89 | −0.54 | 1.14 | 0.49 |
| 6 | 0.69 | Hg 62% | −0.43 | 3.45 | 1.78 | 1.60 |
| 7 | 0.77 | Hg 76% | −0.21 | 3.74 | 2.93 | 2.15 |
| 8 | 0.77 | Hg 79% | 1.96 | 1.75 | 7.87 | 3.86 |
| 9 | 1.11 | Hg 76% | −0.10 | 3.43 | 5.55 | 2.96 |
| 10 | 1.14 | Hg 73% | 3.25 | 6.90 | 3.09 | 4.41 |
| 11 | 1.20 | Hg 60% | −0.27 | 3.16 | 2.01 | 1.63 |
| 12 | 1.36 | In 55% | 1.48 | 2.27 | 5.22 | 2.99 |
| 13 | 1.38 | In 69% | 2.24 | 1.31 | 3.99 | 2.51 |
| 14 | 1.43 | Hg 63% | 1.36 | 0.58 | 3.85 | 1.93 |
| 15 | 1.61 | Hg 54% | 2.16 | 3.31 | 0.08 | 1.85 |
| 16 | 1.72 | Hg 68% | 1.91 | 1.97 | 4.28 | 2.72 |
| 17 | 1.82 | Ag 51% | 0.85 | 2.18 | 3.91 | 2.31 |
| 18 | 1.82 | Ag 85% | 0.85 | 2.18 | 3.91 | 2.31 |
| 19 | 2.00 | In 40% | 1.84 | 2.03 | 3.21 | 2.36 |
| 20 | 2.17 | Ag 83% | −0.35 | 2.34 | 4.72 | 2.24 |
| 21 | 2.22 | Hg 72% | 1.60 | 2.35 | 1.38 | 1.78 |
| 22 | 2.42 | Ag 55% | 1.49 | 0.63 | 3.83 | 1.98 |
| 23 | 2.54 | Ag 71% | 2.04 | 2.15 | 4.20 | 2.80 |
| 24 | 2.86 | Ag 99% | −0.70 | 0.51 | 3.88 | 1.23 |
| 25 | 2.90 | Hg 37% | 1.57 | 1.64 | 2.92 | 2.04 |
| 26 | 3.05 | Ag 55% | 1.54 | 1.45 | 3.97 | 2.32 |
| 27 | 3.57 | In 78% | 0.27 | 0.56 | 0.62 | 0.48 |
| 28 | 3.87 | In 75% | 0.65 | 0.32 | 0.97 | 0.64 |
| 29 | 3.96 | Ag 44% | 1.21 | 1.23 | 2.19 | 1.55 |
| 30 | 4.00 | Na 85% | 1.57 | 1.65 | 3.02 | 2.08 |
| 31 | 4.00 | Na 87% | 1.57 | 1.65 | 3.02 | 2.08 |
| 32 | 4.08 | In 91% | −0.14 | 0.96 | 0.23 | 0.35 |
| 33 | 4.15 | Ag 74% | 1.36 | 1.51 | 3.41 | 2.09 |
| 34 | 4.25 | In 92% | 0.34 | 1.07 | 0.58 | 0.66 |
| 35 | 4.29 | Ag 87% | 1.16 | 0.80 | 3.60 | 1.85 |
| 36 | 4.55 | Na 86% | 1.94 | 1.94 | 3.19 | 2.35 |
| 37 | 4.55 | Na 87% | 1.94 | 1.94 | 3.19 | 2.35 |
| 38 | 4.67 | Na 98% | 1.00 | 1.76 | 2.16 | 1.64 |
| 39 | 5.13 | Na 97% | 1.88 | 1.45 | 2.42 | 1.92 |
| 40 | 5.33 | Ag 75% | 1.02 | 0.66 | 2.33 | 1.33 |
| 41 | 5.83 | Na 83% | 2.02 | 2.02 | 3.43 | 2.49 |
| 42 | 6.51 | Na 80% | 1.63 | 1.64 | 2.53 | 1.93 |
| 43 | 7.12 | Na 80% | 0.90 | 1.90 | 1.06 | 1.29 |
| 44 | 7.44 | Na 82% | 0.81 | 2.36 | 1.67 | 1.61 |
| 45 | 7.46 | Na 85% | 1.69 | 1.94 | 2.39 | 2.01 |
| 46 | 7.91 | In 64% | 0.80 | 1.26 | 0.68 | 0.91 |
| 47 | 8.29 | Na 87% | 2.15 | 1.90 | 0.30 | 1.45 |
| 48 | 8.38 | In 54% | 1.14 | 1.22 | 1.16 | 1.17 |
| 49 | 9.82 | O 90% | 0.50 | 2.89 | 1.53 | 1.64 |
| 50 | 9.82 | O 90% | 2.84 | 0.45 | 1.52 | 1.60 |
| 51 | 9.95 | O 92% | 2.72 | 0.50 | 1.48 | 1.56 |
| 52 | 9.99 | O 91% | 0.39 | 2.78 | 1.49 | 1.55 |
| 53 | 10.04 | O 98% | 2.32 | 1.49 | 1.11 | 1.64 |
| 54 | 10.33 | O 98% | 2.11 | 1.35 | 1.11 | 1.52 |
| 55 | 10.85 | O 89% | 1.24 | 1.23 | 0.96 | 1.14 |
| 56 | 10.85 | O 89% | 1.24 | 1.23 | 0.96 | 1.14 |
| 57 | 11.03 | O 98% | 0.97 | 2.32 | 1.03 | 1.44 |
| 58 | 11.58 | O 88% | 1.02 | 0.68 | 0.61 | 0.77 |
| 59 | 11.61 | O 88% | 0.71 | 0.95 | 0.62 | 0.76 |
| 60 | 11.71 | O 97% | 1.17 | 1.81 | 1.07 | 1.35 |
| 61 | 12.49 | O 85% | 2.53 | 0.82 | 0.71 | 1.35 |
| 62 | 12.54 | O 93% | 1.45 | 0.79 | 0.87 | 1.04 |
| 63 | 12.76 | O 79% | 2.33 | 2.01 | −1.56 | 0.93 |
| 64 | 13.07 | O 91% | 0.95 | 0.81 | 0.72 | 0.82 |
| 65 | 13.22 | O 91% | 2.02 | 1.54 | 0.28 | 1.28 |
| 66 | 14.53 | O 99% | 0.12 | 2.20 | 0.65 | 0.99 |
| 67 | 15.28 | O 97% | 1.21 | 1.18 | 0.54 | 0.97 |
| 68 | 15.35 | O 97% | 0.46 | 1.58 | 0.81 | 0.95 |
| 69 | 15.96 | O 99% | 0.84 | 1.04 | 0.55 | 0.81 |
| 70 | 16.11 | O 92% | 1.07 | 1.09 | 0.51 | 0.89 |
| 71 | 16.15 | O 96% | 0.98 | 0.85 | 0.57 | 0.80 |
| 72 | 17.70 | O 92% | 1.19 | 0.99 | 0.77 | 0.98 |

Over the whole mesh, with the branches numbered by frequency at each wave vector:

| Branch | Range (THz) | Mean γ | Its standard deviation | Heat capacity at 300 K (k) | Mostly |
| --- | --- | --- | --- | --- | --- |
| 1 | 0.19 to 0.75 | 5.52 | 4.77 | 0.999 | Hg 62% |
| 2 | 0.24 to 0.90 | 3.57 | 1.26 | 0.999 | Hg 63% |
| 3 | 0.36 to 0.99 | 2.72 | 0.92 | 0.999 | Hg 64% |
| 4 | 0.62 to 1.07 | 3.60 | 1.00 | 0.998 | Hg 64% |
| 5 | 0.70 to 1.18 | 2.78 | 0.78 | 0.998 | Hg 61% |
| 6 | 0.75 to 1.28 | 2.95 | 0.55 | 0.997 | Hg 67% |
| 7 | 0.81 to 1.36 | 2.70 | 0.55 | 0.997 | Hg 74% |
| 8 | 0.91 to 1.45 | 2.51 | 0.47 | 0.996 | Hg 73% |
| 9 | 1.12 to 1.66 | 2.47 | 0.34 | 0.996 | Hg 73% |
| 10 | 1.13 to 1.69 | 2.47 | 0.34 | 0.995 | Hg 68% |
| 11 | 1.21 to 1.76 | 2.42 | 0.40 | 0.995 | Hg 64% |
| 12 | 1.24 to 1.95 | 2.26 | 0.38 | 0.994 | Hg 65% |
| 13 | 1.37 to 2.06 | 2.36 | 0.40 | 0.993 | Hg 63% |
| 14 | 1.44 to 2.19 | 2.33 | 0.37 | 0.992 | Hg 51% |
| 15 | 1.54 to 2.37 | 2.93 | 0.48 | 0.991 | Ag 49% |
| 16 | 1.63 to 2.51 | 2.32 | 0.52 | 0.989 | Ag 51% |
| 17 | 1.77 to 2.60 | 2.52 | 0.46 | 0.988 | Hg 45% |
| 18 | 1.83 to 2.91 | 2.11 | 0.36 | 0.987 | Ag 53% |
| 19 | 2.07 to 3.07 | 1.84 | 0.36 | 0.985 | Ag 49% |
| 20 | 2.16 to 3.28 | 1.63 | 0.48 | 0.983 | Ag 44% |
| 21 | 2.20 to 3.49 | 1.53 | 0.53 | 0.981 | Ag 45% |
| 22 | 2.39 to 3.58 | 1.40 | 0.66 | 0.980 | In 45% |
| 23 | 2.53 to 3.71 | 1.24 | 0.57 | 0.978 | In 42% |
| 24 | 2.76 to 3.88 | 1.27 | 0.52 | 0.976 | In 49% |
| 25 | 2.87 to 3.90 | 0.83 | 0.33 | 0.974 | In 67% |
| 26 | 2.98 to 4.12 | 1.29 | 0.61 | 0.972 | In 47% |
| 27 | 3.34 to 4.19 | 1.07 | 0.49 | 0.970 | In 57% |
| 28 | 3.45 to 4.54 | 1.43 | 0.65 | 0.966 | Ag 49% |
| 29 | 3.65 to 4.98 | 1.49 | 0.37 | 0.964 | Ag 51% |
| 30 | 3.86 to 5.12 | 1.47 | 0.47 | 0.960 | In 32% |
| 31 | 3.89 to 5.29 | 1.43 | 0.44 | 0.958 | In 37% |
| 32 | 4.10 to 5.52 | 1.59 | 0.37 | 0.955 | Na 49% |
| 33 | 4.15 to 5.58 | 1.46 | 0.43 | 0.952 | Na 38% |
| 34 | 4.23 to 5.69 | 1.43 | 0.38 | 0.949 | Na 42% |
| 35 | 4.29 to 5.81 | 1.60 | 0.35 | 0.946 | Na 65% |
| 36 | 4.55 to 6.02 | 1.68 | 0.39 | 0.942 | Na 67% |
| 37 | 4.59 to 6.19 | 1.74 | 0.38 | 0.938 | Na 67% |
| 38 | 4.69 to 6.28 | 1.73 | 0.39 | 0.936 | Na 67% |
| 39 | 5.09 to 6.50 | 1.64 | 0.23 | 0.928 | Na 66% |
| 40 | 5.31 to 6.53 | 1.64 | 0.19 | 0.925 | Na 66% |
| 41 | 5.75 to 7.11 | 1.67 | 0.39 | 0.919 | Na 72% |
| 42 | 6.10 to 7.12 | 1.51 | 0.22 | 0.912 | Na 73% |
| 43 | 6.19 to 7.43 | 1.51 | 0.16 | 0.905 | Na 76% |
| 44 | 6.54 to 7.45 | 1.85 | 0.27 | 0.901 | Na 79% |
| 45 | 6.80 to 7.86 | 1.51 | 0.33 | 0.897 | Na 68% |
| 46 | 6.86 to 7.91 | 1.33 | 0.31 | 0.893 | In 47% |
| 47 | 7.29 to 8.34 | 1.67 | 0.29 | 0.882 | Na 63% |
| 48 | 7.48 to 8.38 | 1.59 | 0.38 | 0.880 | Na 59% |
| 49 | 9.78 to 10.62 | 1.58 | 0.04 | 0.808 | O 94% |
| 50 | 9.90 to 10.78 | 1.54 | 0.03 | 0.802 | O 95% |
| 51 | 9.99 to 10.91 | 1.53 | 0.04 | 0.793 | O 96% |
| 52 | 10.05 to 11.14 | 1.52 | 0.07 | 0.786 | O 95% |
| 53 | 10.08 to 11.36 | 1.49 | 0.06 | 0.779 | O 92% |
| 54 | 10.36 to 11.49 | 1.48 | 0.05 | 0.774 | O 94% |
| 55 | 10.87 to 11.66 | 1.44 | 0.10 | 0.766 | O 94% |
| 56 | 10.97 to 11.83 | 1.29 | 0.13 | 0.760 | O 93% |
| 57 | 11.06 to 12.45 | 1.31 | 0.10 | 0.748 | O 93% |
| 58 | 11.60 to 12.49 | 1.13 | 0.21 | 0.740 | O 91% |
| 59 | 11.66 to 12.67 | 1.18 | 0.17 | 0.731 | O 92% |
| 60 | 11.73 to 13.03 | 1.12 | 0.13 | 0.721 | O 92% |
| 61 | 12.41 to 13.47 | 1.09 | 0.11 | 0.708 | O 92% |
| 62 | 12.58 to 13.91 | 1.02 | 0.05 | 0.696 | O 93% |
| 63 | 12.82 to 14.02 | 1.01 | 0.07 | 0.688 | O 93% |
| 64 | 13.04 to 14.35 | 0.98 | 0.08 | 0.677 | O 93% |
| 65 | 13.26 to 14.52 | 0.95 | 0.06 | 0.663 | O 95% |
| 66 | 14.34 to 14.69 | 0.92 | 0.06 | 0.652 | O 97% |
| 67 | 14.68 to 15.33 | 0.93 | 0.03 | 0.634 | O 96% |
| 68 | 14.91 to 15.50 | 0.86 | 0.06 | 0.623 | O 95% |
| 69 | 15.24 to 16.16 | 0.80 | 0.02 | 0.604 | O 98% |
| 70 | 15.40 to 16.21 | 0.81 | 0.03 | 0.597 | O 96% |
| 71 | 15.87 to 16.72 | 0.80 | 0.03 | 0.588 | O 95% |
| 72 | 16.09 to 17.72 | 0.84 | 0.06 | 0.565 | O 95% |

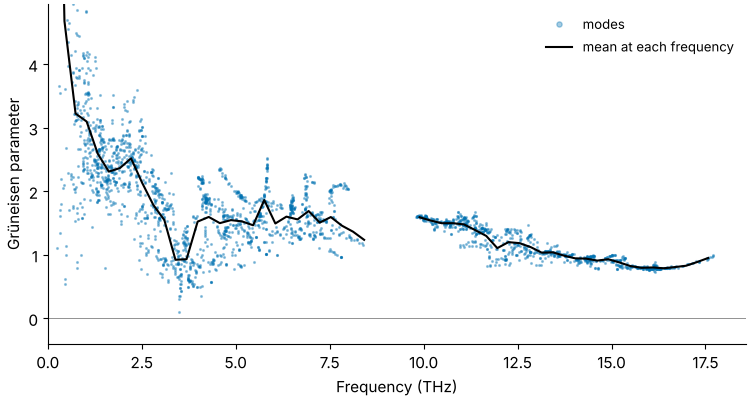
The volume Grüneisen parameters of 2,500 modes of S175 picked at random from the mesh, of which 19 lie outside the plot. A positive one softens as the crystal swells. Modes with a negative one hold 0.0% of the heat capacity at 300 K.

#### Expansion to first order

Warming at a fixed cell builds up a thermal pressure, positive in compression, whose slope with temperature is Σ c·γᵢ/V over the modes, where c is a mode's heat capacity. Letting the cell yield turns that into α = S·Σ c·γ/V. At 300 K, Cv = 2.6296 k per atom and V = 15.355 Å³ per atom, so Cv/V = 2.3645 MPa/K.

| Direction | γ, weighted by heat capacity | Thermal pressure's slope (MPa/K) | α (10⁻⁶/K) |
| --- | --- | --- | --- |
| xx | 1.875 | 4.433 | 18.38 |
| yy | 1.715 | 4.055 | 14.95 |
| zz | 1.767 | 4.178 | 18.99 |
| yz | 0.084 | 0.198 | 8.54 |
| xz | 0.000 | 0.000 | 0.00 |
| xy | 0.000 | 0.000 | 0.00 |

The first three add up to a volume coefficient of 52.3×10⁻⁶/K, and the shears are engineering strains. The tensor's principal values are 12.2, 18.4, 21.7×10⁻⁶/K. Zero-point motion alone swells the static cell by 0.72% in volume. The heat capacity at constant pressure adds T·V·α·C·α, which is 0.0744 k per atom at 300 K.

| T (K) | γ = αBV/Cv | α along a (10⁻⁶/K) | along b | along c | α volume | Volume over the static one (%) | Cp (J/(K mol of atoms)) |
| --- | --- | --- | --- | --- | --- | --- | --- |
| 30 | 2.695 | 5.97 | 8.66 | 1.72 | 16.89 | 0.741 | 4.676 |
| 40 | 2.512 | 6.76 | 9.77 | 4.18 | 21.32 | 0.760 | 6.340 |
| 50 | 2.381 | 7.37 | 10.57 | 6.33 | 24.95 | 0.784 | 7.831 |
| 75 | 2.186 | 8.70 | 12.11 | 10.30 | 31.85 | 0.855 | 10.915 |
| 100 | 2.073 | 9.91 | 13.39 | 12.80 | 36.88 | 0.941 | 13.358 |
| 125 | 1.994 | 11.01 | 14.50 | 14.44 | 40.74 | 1.038 | 15.384 |
| 150 | 1.935 | 11.96 | 15.44 | 15.56 | 43.76 | 1.144 | 17.071 |
| 200 | 1.857 | 13.39 | 16.85 | 16.94 | 47.98 | 1.374 | 19.603 |
| 250 | 1.811 | 14.33 | 17.77 | 17.71 | 50.62 | 1.621 | 21.308 |
| 300 | 1.783 | 14.95 | 18.38 | 18.19 | 52.32 | 1.879 | 22.483 |
| 350 | 1.765 | 15.37 | 18.79 | 18.49 | 53.46 | 2.144 | 23.325 |
| 400 | 1.753 | 15.66 | 19.08 | 18.70 | 54.26 | 2.413 | 23.955 |
| 450 | 1.744 | 15.88 | 19.29 | 18.85 | 54.83 | 2.686 | 24.447 |
| 500 | 1.738 | 16.03 | 19.44 | 18.96 | 55.25 | 2.961 | 24.845 |
| 600 | 1.729 | 16.25 | 19.65 | 19.11 | 55.82 | 3.517 | 25.466 |
| 700 | 1.724 | 16.38 | 19.78 | 19.20 | 56.17 | 4.077 | 25.947 |
| 800 | 1.720 | 16.47 | 19.87 | 19.26 | 56.40 | 4.640 | 26.350 |
| 900 | 1.718 | 16.53 | 19.93 | 19.30 | 56.57 | 5.205 | 26.707 |
| 1000 | 1.716 | 16.58 | 19.97 | 19.33 | 56.68 | 5.771 | 27.033 |

Under 30 K the mesh is too coarse for the few modes that count.

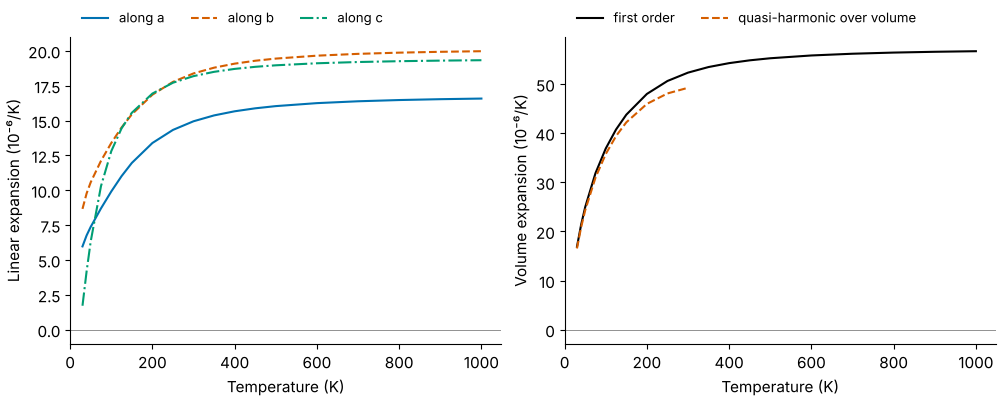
The coefficients of thermal expansion of S175, along the conventional cell's axes to first order (left) and of its volume (right). The quasi-harmonic curve ends where its least free energy leaves the volumes in the fit, or at 1,000 K.

#### The quasi-harmonic approximation over volume

At each of these volumes the cell's shape and the atoms were relaxed in the static potential, and the phonons were calculated again. Energies are in meV per atom, the static one being measured from the static minimum.

| Change (%) | Volume (Å³/atom) | Static energy | Static pressure (GPa) | Lowest mode (THz) | Mean (THz) | Phonons' free energy at 0 K | 300 K | 600 K | 900 K | In the fit |
| --- | --- | --- | --- | --- | --- | --- | --- | --- | --- | --- |
| −3.5 | 14.817 | 5.14 | 3.197 | 0.19 | 7.135 | 44.26 | −9.02 | −134.60 | −298.83 | yes |
| −2.0 | 15.048 | 1.62 | 1.731 | 0.19 | 6.986 | 43.34 | −11.41 | −139.06 | −305.43 | yes |
| −1.0 | 15.201 | 0.40 | 0.835 | 0.18 | 6.892 | 42.75 | −12.94 | −141.94 | −309.68 | yes |
| 0.0 | 15.355 | 0.00 | 0.000 | 0.19 | 6.801 | 42.19 | −14.41 | −144.68 | −313.75 | yes |
| 1.0 | 15.508 | 0.38 | −0.778 | 0.16 | 6.713 | 41.64 | −15.86 | −147.39 | −317.76 | yes |
| 2.0 | 15.662 | 1.47 | −1.504 | 0.09 | 6.629 | 41.12 | −17.17 | −149.82 | −321.33 | yes |
| 3.5 | 15.892 | 4.37 | −2.504 | 0.09i | 6.508 | 40.37 | −19.14 | −153.49 | −326.74 | no |
| 5.0 | 16.122 | 8.63 | −3.405 | 0.04i | 6.394 | 39.67 | −21.14 | −157.27 | −332.37 | no |
| 7.0 | 16.429 | 16.20 | −4.469 | 0.11 | 6.252 | 38.79 | −23.68 | −162.10 | −339.55 | no |
| 9.5 | 16.813 | 28.27 | −5.558 | 0.42i | 6.082 | 37.74 | −25.25 | −164.03 | −341.55 | no |

Modes that are imaginary or under 0.1 THz are left out of the sums, and take their entropy with them. So the fit uses the longest run of volumes round the static one in which a real lowest mode keeps a third of its frequency, the share that is left out changes by under 0.05%, the cell relaxed, and the results lie on smooth curves.

The static energy is fitted by a third-order Birch–Murnaghan curve, which gives the calculated pressures within 0.01 GPa, and the phonons' free energy by a parabola, which misses it at 300 K by at most 0.028 meV per atom. Their sum F is least at the equilibrium volume. There B = V·∂²F/∂V², α = (∂s/∂V)/B with s the entropy, and Cp = Cv + T·V·B·α².

| T (K) | Volume (Å³/atom) | B (GPa) | α volume (10⁻⁶/K) | The same to first order | Cp (J/(K mol of atoms)) |
| --- | --- | --- | --- | --- | --- |
| 0 | 15.4646 | 79.5 | 0.0 | 0.0 | 0.000 |
| 50 | 15.4745 | 79.3 | 24.3 | 24.9 | 7.922 |
| 75 | 15.4853 | 79.3 | 30.9 | 31.9 | 11.017 |
| 100 | 15.4981 | 79.2 | 35.8 | 36.9 | 13.467 |
| 125 | 15.5127 | 79.1 | 39.4 | 40.7 | 15.496 |
| 150 | 15.5285 | 79.0 | 42.2 | 43.8 | 17.180 |
| 200 | 15.5629 | 78.7 | 46.0 | 48.0 | 19.694 |
| 250 | 15.5997 | 78.5 | 48.1 | 50.6 | 21.368 |
| 300 | 15.6377 | 78.2 | 49.2 | 52.3 | 22.505 |

By 350 K the least free energy has left the volumes in the fit, and no value is given.

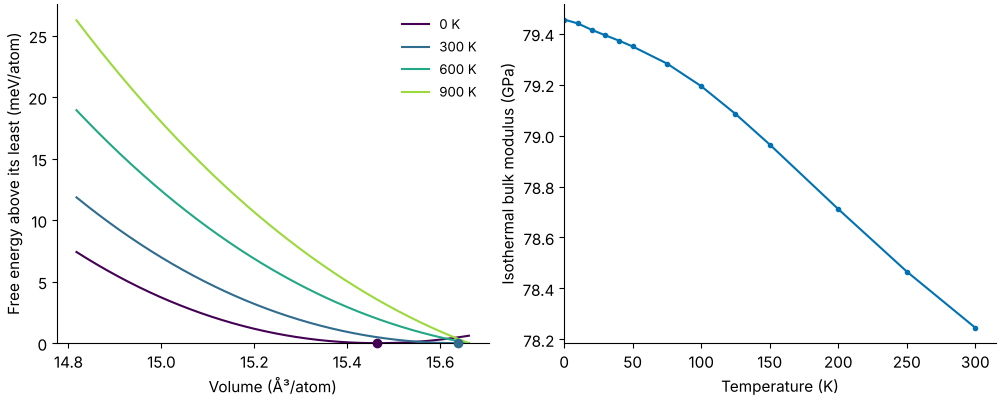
The fitted quasi-harmonic free energy of S175 against volume, each curve measured from its own lowest value, with a dot on each minimum that lies inside the range (left). The bulk modulus is the curvature at the minimum (right).

#### Error bars

The first-order calculation was repeated with a supercell of 1104 atoms, a mesh of 14×8×2 and strains of ±1.0%. Its lowest mode is 0.29 THz. At 300 K the two runs give the following.

| Run | α along a (10⁻⁶/K) | along b | along c | α volume | γ = αBV/Cv | Static B (GPa) | Cp (J/(K mol of atoms)) | Entropy (J/(K mol of atoms)) |
| --- | --- | --- | --- | --- | --- | --- | --- | --- |
| Main | 14.95 | 18.38 | 18.19 | 52.32 | 1.78 | 80.59 | 22.48 | 33.07 |
| Repeated | 15.15 | 18.29 | 18.27 | 52.32 | 1.78 | 80.62 | 22.48 | 33.07 |

The fit over volume was repeated without an outer volume.

| Fit | B (GPa) | α volume (10⁻⁶/K) |
| --- | --- | --- |
| All volumes | 78.25 | 49.24 |
| Without the smallest | 79.16 | 47.89 |

| Value | Source | Arithmetic | Change |
| --- | --- | --- | --- |
| Volume expansion, first order (10⁻⁶/K) | supercell, mesh and strain | 52.32 − 52.32 | 0.00 |
| Volume expansion, first order (10⁻⁶/K) | the two theories | 49.24 − 52.32 | −3.08 |
| Volume expansion, quasi-harmonic over volume (10⁻⁶/K) | the two theories | 52.32 − 49.24 | 3.08 |
| Volume expansion, quasi-harmonic over volume (10⁻⁶/K) | the fit's range | 47.89 − 49.24 | −1.35 |
| Grüneisen parameter, αBV/Cv | supercell, mesh and strain | 1.78 − 1.78 | 0.00 |
| Grüneisen parameter, αBV/Cv | the two theories | −3.08 × 0.0341, which is BV/Cv in 10⁶ K | −0.11 |
| Cp (J/(K mol of atoms)) | supercell, mesh and strain | 22.48 − 22.48 | 0.00 |
| Cp (J/(K mol of atoms)) | the expansion's bar | 2 × 3.08/52.32 × 0.62, which is Cp − Cv | 0.07 |
| Vibrational entropy (J/(K mol of atoms)) | supercell, mesh and strain | 33.07 − 33.07 | 0.00 |
| Static bulk modulus (GPa) | supercell, mesh and strain | 80.62 − 80.59 | 0.03 |
| Bulk modulus, quasi-harmonic over volume (GPa) | the fit's range | 79.16 − 78.25 | 0.91 |

A value's bar is the root of the sum of the squares of its changes, and at least one in the last place that is printed.

### The polymorph's values

| At 300 K | Value | Error bar | The bar covers |
| --- | --- | --- | --- |
| Volume expansion, first order (10⁻⁶/K) | 52.3 | ±3.1 | supercell, mesh and strain; the two theories |
| Volume expansion, quasi-harmonic over volume (10⁻⁶/K) | 49.2 | ±3.4 | the two theories; the fit's range |
| Grüneisen parameter, αBV/Cv | 1.78 | ±0.11 | supercell, mesh and strain; the two theories |
| Cp (J/(K mol of atoms)) | 22.48 | ±0.07 | supercell, mesh and strain; the expansion's bar |
| Vibrational entropy (J/(K mol of atoms)) | 33.07 | ±0.01 | supercell, mesh and strain |
| Static bulk modulus (GPa) | 80.6 | ±0.1 | supercell, mesh and strain |
| Bulk modulus, quasi-harmonic over volume (GPa) | 78.2 | ±0.9 | the fit's range |
| Cp (J/(g K)) | 0.282 | ±0.001 | supercell, mesh and strain; the expansion's bar |
| Debye temperature of the hot limit, from the mean square frequency (K) | 519 | not calculated | nothing |

The linear expansion of S175 at 300 K, to first order and in 10⁻⁶/K, is:

| Run | Along a | Along b | Along c | Least principal value | Middle | Greatest |
| --- | --- | --- | --- | --- | --- | --- |
| Main | 14.9 | 18.4 | 18.2 | 12.2 | 18.4 | 21.7 |
| Repeated with other settings | 15.2 | 18.3 | 18.3 | 13.4 | 18.3 | 20.6 |

As a test, six supercells were drawn from the harmonic phonons' own distribution of displacements, with zero-point motion. This is the rms force that the harmonic constants miss in them, as a share of the whole, at the first of 100, 300 and 600 K where it passes 40%. The test's supercell is smaller than the phonons', and has harmonic constants of its own. A large share need not shift an element's mean frequency much.

| T (K) | All atoms of S175 | O | Na | Ag | In | Hg |
| --- | --- | --- | --- | --- | --- | --- |
| 300 | 31% | 23% | 28% | 53% | 23% | 54% |
| 600 | 62% | 32% | 37% | 87% | 31% | 81% |

No bar covers anharmonicity beyond the quasi-harmonic level or the functional's error. In S175 62% of the rms force at 600 K isn't harmonic, so its values at that temperature and above are rough. For Hg in S175 54% of the rms force isn't harmonic at 300 K, so that element's motion is rough from there. No separate long-range electric term is added to the phonons, so the splitting of longitudinal from transverse optical modes is missing at Γ and rough near it. Values above room temperature assume that the phase survives. The electrons' heat capacity is left out.

The route over volume fits a parabola to the phonons' free energy and entropy. On the same volumes, other polynomials give:

| T (K) | Fit | Volume expansion (10⁻⁶/K) | Bulk modulus (GPa) |
| --- | --- | --- | --- |
| 300 | Parabola, as above | 49.2 | 78.2 |
| 300 | Cubic | 45.2 | 82.3 |
| 300 | Quartic | 39.6 | 91.2 |

So these quasi-harmonic values hang on the fit's order, which no bar covers. The higher orders also follow the noise more, so they don't replace the parabola's.

## Thermal conductivity of the lattice of polymorph S175

The phonons here are calculated in the learned interatomic potential that was used for the structure search.

Phonons carry heat in two ways. Each mode travels as a particle until it is scattered, which gives κ = Σ c·v·v·τ/V from its heat capacity c, group velocity v and lifetime τ. Where branches lie closer together than their widths, heat also passes between them like a wave. That second part, the coherence, comes from the terms of the Green–Kubo formula that join two different branches at one wave vector, each weighted by a Lorentzian of their difference in frequency with the sum of their widths. It is negligible in simple crystals, but its share grows with temperature, and it can dominate in large or soft cells. Both need the modes' widths, and so the cubic part of the energy.

### Polymorph S175

The structure (24 atoms in the primitive cell) is at rest in the potential, and its harmonic constants come from a supercell of 2688 atoms.

#### How anharmonic it is

Six supercells were drawn at each temperature from the harmonic phonons' own distribution of displacements, with zero-point motion and without modes under 0.3 THz. The measure is the rms of the force that the harmonic constants miss, over the rms of the whole force. The test's supercell is smaller than the phonons', and has harmonic constants of its own. Perturbation theory is taken here to be rough where that passes 0.4.

| T (K) | All atoms | O | Na | Ag | In | Hg |
| --- | --- | --- | --- | --- | --- | --- |
| 100 | 0.198 | 0.177 | 0.183 | 0.316 | 0.198 | 0.314 |
| 300 | 0.312 | 0.234 | 0.278 | 0.525 | 0.233 | 0.540 |
| 600 | 0.619 | 0.318 | 0.372 | 0.873 | 0.308 | 0.812 |

#### Third-order force constants

Each atom of the primitive cell was moved by ±0.03 Å along each axis, together with each atom within 5.20 Å of it, in a supercell of 192 atoms. That took 34,272 supercells. From the force F on a third atom, Φ = −[F(+,+) − F(+,−) − F(−,+) + F(−,−)]/(4h²), where h is the step. The constants were kept for the 20,100 ordered sets of three atoms, the first in the primitive cell, that all lie within that range of one another. They should not depend on the order of the three, and averaging over the orders changed them by 0.64%. They should also sum to zero over any one atom, since moving the whole crystal costs nothing. The cut-off breaks that rule slightly, and restoring it changed them by 1.21%.

#### Widths

A mode decays into two others, or merges with one, at a rate given by the golden rule, and its width is that rate over 2π. The sum runs over a mesh of 336 wave vectors, of which 104 are distinct, with tetrahedra for the conservation of energy. Natural isotopes add a width that doesn't depend on temperature. Widths here are full widths in THz, and a lifetime is τ = 1/(2π × width). These are the optical modes at Γ. The rule fails for a mode that is wider than its frequency, and overstates the isotopes' width in a flat branch. No separate long-range electric term is added to the phonons, so the splitting of longitudinal from transverse optical modes is missing at Γ and rough near it.

| Mode | THz | Width at 100 K | 300 K | 600 K | From isotopes | Lifetime at 300 K (ps) |
| --- | --- | --- | --- | --- | --- | --- |
| 4 | 0.60 | 0.0235 | 0.0728 | 0.1461 | 0.0000 | 2.19 |
| 5 | 0.66 | 0.0060 | 0.0193 | 0.0389 | 0.0000 | 8.24 |
| 6 | 0.69 | 0.0266 | 0.0834 | 0.1676 | 0.0000 | 1.91 |
| 7 | 0.77 | 0.0477 | 0.1483 | 0.2977 | 0.0001 | 1.07 |
| 8 | 0.77 | 0.0215 | 0.0679 | 0.1366 | 0.0001 | 2.34 |
| 9 | 1.11 | 0.0517 | 0.1628 | 0.3272 | 0.0001 | 0.977 |
| 10 | 1.14 | 0.2054 | 0.6251 | overdamped | 0.0001 | 0.255 |
| 11 | 1.20 | 0.0798 | 0.2485 | 0.4990 | 0.0001 | 0.640 |
| 12 | 1.36 | 0.0198 | 0.0719 | 0.1479 | 0.0000 | 2.21 |
| 13 | 1.38 | 0.0112 | 0.0463 | 0.0972 | 0.0000 | 3.43 |
| 14 | 1.43 | 0.0417 | 0.1313 | 0.2642 | 0.0001 | 1.21 |
| 15 | 1.61 | 0.0876 | 0.2680 | 0.5371 | 0.0001 | 0.594 |
| 16 | 1.72 | 0.0463 | 0.1420 | 0.2849 | 0.0002 | 1.12 |
| 17 | 1.82 | 0.1037 | 0.3171 | 0.6356 | 0.0002 | 0.502 |
| 18 | 1.82 | 0.1610 | 0.4946 | 0.9918 | 0.0003 | 0.322 |
| 19 | 2.00 | 0.0443 | 0.1347 | 0.2700 | 0.0001 | 1.18 |
| 20 | 2.17 | 0.1893 | 0.5840 | 1.1713 | 0.0006 | 0.272 |
| 21 | 2.22 | 0.1250 | 0.3799 | 0.7613 | 0.0001 | 0.419 |
| 22 | 2.42 | 0.1161 | 0.3575 | 0.7170 | 0.0004 | 0.445 |
| 23 | 2.54 | 0.1363 | 0.4169 | 0.8357 | 0.0004 | 0.381 |
| 24 | 2.86 | 0.1998 | 0.6212 | 1.2470 | 0.0015 | 0.256 |
| 25 | 2.90 | 0.0750 | 0.2248 | 0.4506 | 0.0002 | 0.707 |
| 26 | 3.05 | 0.1156 | 0.3431 | 0.6863 | 0.0004 | 0.463 |
| 27 | 3.57 | 0.0336 | 0.1304 | 0.2783 | 0.0002 | 1.22 |
| 28 | 3.87 | 0.0472 | 0.1572 | 0.3252 | 0.0003 | 1.01 |
| 29 | 3.96 | 0.1254 | 0.3700 | 0.7417 | 0.0003 | 0.430 |
| 30 | 4.00 | 0.0503 | 0.2008 | 0.4203 | 0.0000 | 0.792 |
| 31 | 4.00 | 0.0495 | 0.1995 | 0.4185 | 0.0000 | 0.798 |
| 32 | 4.08 | 0.0051 | 0.0305 | 0.0684 | 0.0001 | 5.20 |
| 33 | 4.15 | 0.1526 | 0.4374 | 0.8716 | 0.0019 | 0.362 |
| 34 | 4.25 | 0.0043 | 0.0350 | 0.0816 | 0.0001 | 4.53 |
| 35 | 4.29 | 0.2073 | 0.5877 | 1.1700 | 0.0011 | 0.270 |
| 36 | 4.55 | 0.0164 | 0.1016 | 0.2294 | 0.0000 | 1.57 |
| 37 | 4.55 | 0.0161 | 0.0959 | 0.2140 | 0.0000 | 1.66 |
| 38 | 4.67 | 0.0448 | 0.1833 | 0.3850 | 0.0000 | 0.868 |
| 39 | 5.13 | 0.0144 | 0.0885 | 0.1981 | 0.0000 | 1.80 |
| 40 | 5.33 | 0.1561 | 0.4344 | 0.8645 | 0.0028 | 0.364 |
| 41 | 5.83 | 0.1112 | 0.3807 | 0.7782 | 0.0001 | 0.418 |
| 42 | 6.51 | 0.0414 | 0.1523 | 0.3158 | 0.0001 | 1.04 |
| 43 | 7.12 | 0.0481 | 0.1578 | 0.3222 | 0.0000 | 1.01 |
| 44 | 7.44 | 0.0378 | 0.1420 | 0.2968 | 0.0000 | 1.12 |
| 45 | 7.46 | 0.0963 | 0.3262 | 0.6746 | 0.0000 | 0.488 |
| 46 | 7.91 | 0.0570 | 0.1703 | 0.3443 | 0.0000 | 0.934 |
| 47 | 8.29 | 0.0550 | 0.1636 | 0.3312 | 0.0000 | 0.973 |
| 48 | 8.38 | 0.0524 | 0.1592 | 0.3233 | 0.0000 | 1.000 |
| 49 | 9.82 | 0.1187 | 0.4086 | 0.8437 | 0.0103 | 0.380 |
| 50 | 9.82 | 0.1115 | 0.3932 | 0.8142 | 0.0018 | 0.403 |
| 51 | 9.95 | 0.1069 | 0.3679 | 0.7597 | 0.0006 | 0.432 |
| 52 | 9.99 | 0.1060 | 0.3619 | 0.7462 | 0.0009 | 0.439 |
| 53 | 10.04 | 0.1653 | 0.5319 | 1.0898 | 0.0017 | 0.298 |
| 54 | 10.33 | 0.1157 | 0.4318 | 0.9002 | 0.0021 | 0.367 |
| 55 | 10.85 | 0.0844 | 0.2734 | 0.5612 | 0.0006 | 0.581 |
| 56 | 10.85 | 0.0845 | 0.2860 | 0.5903 | 0.0005 | 0.556 |
| 57 | 11.03 | 0.1402 | 0.3899 | 0.7850 | 0.0059 | 0.402 |
| 58 | 11.58 | 0.0461 | 0.1557 | 0.3210 | 0.0008 | 1.02 |
| 59 | 11.61 | 0.0431 | 0.1450 | 0.2989 | 0.0012 | 1.09 |
| 60 | 11.71 | 0.1267 | 0.3542 | 0.7110 | 0.0017 | 0.447 |
| 61 | 12.49 | 0.1048 | 0.3332 | 0.6824 | 0.0014 | 0.476 |
| 62 | 12.54 | 0.1171 | 0.2673 | 0.5187 | 0.0009 | 0.593 |
| 63 | 12.76 | 0.1365 | 0.3843 | 0.7706 | 0.0008 | 0.413 |
| 64 | 13.07 | 0.0755 | 0.1893 | 0.3718 | 0.0016 | 0.834 |
| 65 | 13.22 | 0.1182 | 0.3349 | 0.6713 | 0.0008 | 0.474 |
| 66 | 14.53 | 0.3331 | 0.6726 | 1.2691 | 0.0014 | 0.236 |
| 67 | 15.28 | 0.2981 | 0.5760 | 1.0774 | 0.0025 | 0.275 |
| 68 | 15.35 | 0.2181 | 0.4732 | 0.9033 | 0.0035 | 0.334 |
| 69 | 15.96 | 0.1838 | 0.3598 | 0.6730 | 0.0063 | 0.435 |
| 70 | 16.11 | 0.2909 | 0.5705 | 1.0682 | 0.0045 | 0.277 |
| 71 | 16.15 | 0.2628 | 0.5129 | 0.9589 | 0.0046 | 0.308 |
| 72 | 17.70 | 0.2660 | 0.5428 | 1.0201 | 0.0022 | 0.292 |

Over the whole mesh at 300 K, with the branches numbered by frequency and the means weighted by heat capacity:

| Branch | Mean THz | Heat capacity (kJ/(m³ K)) | Mean speed (km/s) | Mean width (THz) | Particle conductivity (mW/(m K)) |
| --- | --- | --- | --- | --- | --- |
| 1 | 0.48 | 37.3 | 0.355 | 0.2264 | 8.5 |
| 2 | 0.69 | 37.3 | 0.350 | 0.2069 | 12.5 |
| 3 | 0.82 | 37.3 | 0.340 | 0.2256 | 8.0 |
| 4 | 0.89 | 37.4 | 0.325 | 0.2497 | 3.8 |
| 5 | 0.98 | 37.4 | 0.346 | 0.2765 | 14.3 |
| 6 | 1.09 | 37.4 | 0.344 | 0.2787 | 3.5 |
| 7 | 1.21 | 37.3 | 0.375 | 0.2880 | 11.0 |
| 8 | 1.30 | 37.3 | 0.265 | 0.2925 | 0.9 |
| 9 | 1.39 | 37.3 | 0.319 | 0.2678 | 1.0 |
| 10 | 1.47 | 37.3 | 0.347 | 0.3239 | 5.5 |
| 11 | 1.57 | 37.3 | 0.385 | 0.3036 | 3.2 |
| 12 | 1.67 | 37.2 | 0.447 | 0.3198 | 9.0 |
| 13 | 1.84 | 37.2 | 0.498 | 0.3734 | 9.9 |
| 14 | 1.95 | 37.2 | 0.478 | 0.4691 | 30.2 |
| 15 | 2.08 | 37.1 | 0.455 | 0.5520 | 5.9 |
| 16 | 2.22 | 37.1 | 0.449 | 0.4211 | 26.8 |
| 17 | 2.33 | 37.0 | 0.450 | 0.3783 | 11.9 |
| 18 | 2.48 | 37.0 | 0.710 | 0.4127 | 24.3 |
| 19 | 2.66 | 36.9 | 0.739 | 0.3793 | 33.7 |
| 20 | 2.81 | 36.8 | 0.856 | 0.3066 | 55.8 |
| 21 | 2.97 | 36.8 | 0.652 | 0.3673 | 32.1 |
| 22 | 3.09 | 36.7 | 0.964 | 0.2606 | 62.5 |
| 23 | 3.21 | 36.6 | 0.557 | 0.3567 | 27.2 |
| 24 | 3.35 | 36.6 | 0.827 | 0.2354 | 60.1 |
| 25 | 3.48 | 36.5 | 1.001 | 0.1414 | 162.4 |
| 26 | 3.65 | 36.4 | 0.873 | 0.2678 | 52.0 |
| 27 | 3.79 | 36.3 | 0.511 | 0.2206 | 24.4 |
| 28 | 4.02 | 36.2 | 0.796 | 0.3370 | 76.3 |
| 29 | 4.13 | 36.1 | 0.714 | 0.3880 | 50.9 |
| 30 | 4.37 | 36.0 | 0.890 | 0.2665 | 31.9 |
| 31 | 4.48 | 35.9 | 1.074 | 0.2749 | 45.1 |
| 32 | 4.66 | 35.8 | 1.224 | 0.2153 | 38.9 |
| 33 | 4.81 | 35.7 | 1.152 | 0.2275 | 37.3 |
| 34 | 4.96 | 35.5 | 1.341 | 0.2216 | 41.6 |
| 35 | 5.12 | 35.4 | 1.229 | 0.1684 | 32.1 |
| 36 | 5.26 | 35.3 | 1.209 | 0.1381 | 34.9 |
| 37 | 5.48 | 35.1 | 0.998 | 0.2244 | 18.2 |
| 38 | 5.58 | 35.1 | 1.126 | 0.2444 | 20.0 |
| 39 | 5.92 | 34.8 | 1.081 | 0.1679 | 19.7 |
| 40 | 6.04 | 34.7 | 0.872 | 0.2226 | 12.8 |
| 41 | 6.31 | 34.4 | 0.951 | 0.2266 | 17.0 |
| 42 | 6.59 | 34.2 | 0.711 | 0.1846 | 9.2 |
| 43 | 6.87 | 33.9 | 0.981 | 0.1729 | 13.0 |
| 44 | 7.01 | 33.8 | 0.763 | 0.2208 | 8.2 |
| 45 | 7.18 | 33.6 | 0.834 | 0.1573 | 11.4 |
| 46 | 7.33 | 33.4 | 0.993 | 0.1754 | 13.1 |
| 47 | 7.72 | 33.0 | 0.877 | 0.1766 | 10.9 |
| 48 | 7.80 | 33.0 | 0.974 | 0.1749 | 13.4 |
| 49 | 10.10 | 30.3 | 0.975 | 0.4729 | 4.6 |
| 50 | 10.26 | 30.1 | 0.872 | 0.4180 | 4.0 |
| 51 | 10.54 | 29.7 | 0.782 | 0.4276 | 3.8 |
| 52 | 10.75 | 29.4 | 0.902 | 0.3989 | 4.6 |
| 53 | 10.96 | 29.2 | 0.762 | 0.4206 | 3.1 |
| 54 | 11.09 | 29.0 | 0.915 | 0.3976 | 4.5 |
| 55 | 11.33 | 28.7 | 0.769 | 0.3750 | 3.4 |
| 56 | 11.50 | 28.5 | 0.772 | 0.3142 | 4.3 |
| 57 | 11.85 | 28.0 | 0.852 | 0.3347 | 5.7 |
| 58 | 12.05 | 27.7 | 0.860 | 0.2700 | 6.4 |
| 59 | 12.31 | 27.4 | 0.966 | 0.3003 | 8.8 |
| 60 | 12.60 | 27.0 | 0.992 | 0.2839 | 10.4 |
| 61 | 12.94 | 26.5 | 1.023 | 0.2982 | 7.0 |
| 62 | 13.27 | 26.1 | 1.044 | 0.3427 | 6.5 |
| 63 | 13.50 | 25.8 | 1.025 | 0.4284 | 5.2 |
| 64 | 13.76 | 25.4 | 1.132 | 0.4452 | 5.5 |
| 65 | 14.16 | 24.8 | 0.699 | 0.4529 | 2.7 |
| 66 | 14.48 | 24.4 | 0.496 | 0.4785 | 1.0 |
| 67 | 14.95 | 23.7 | 0.612 | 0.5410 | 1.1 |
| 68 | 15.24 | 23.3 | 0.524 | 0.4683 | 0.9 |
| 69 | 15.77 | 22.6 | 0.755 | 0.4577 | 1.9 |
| 70 | 15.95 | 22.4 | 0.626 | 0.5034 | 1.4 |
| 71 | 16.20 | 22.0 | 0.517 | 0.5131 | 0.9 |
| 72 | 16.81 | 21.2 | 0.989 | 0.4807 | 2.7 |

The heat capacity comes to 2.36 MJ/(m³ K), and the last column to 1.36 W/(m K). The mean mode moves at 0.75 km/s and has a width of 0.31 THz, against a mean spacing between branches of 17.72/72 = 0.25 THz. Weighted by the particle conductivity, the median speed is 2.52 km/s, the median lifetime 2.8 ps and the median mean free path 7.0 nm.

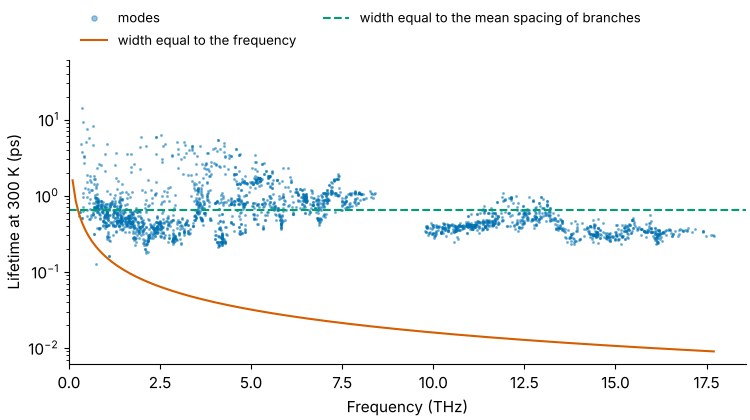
The lifetimes at 300 K of 2,500 modes of S175, picked at random from the mesh's distinct wave vectors. Modes below the dashed line overlap their neighbours, as do some above it where branches crowd. Below the solid line a mode would hardly oscillate, and 2 of those drawn lie there.

#### The conductivity

Conductivities are in W/(m K). x, y and z are the Cartesian axes in which the conventional cell's unit vectors are a = (0.000, 1.000, 0.000), b = (−1.000, 0.000, 0.000), c = (0.000, −0.091, 0.996).

| T (K) | xx | yy | zz | yz | xz | xy | Mean as particles | Mean between branches | Mean in total | Width ÷ frequency, capped at 100%, mean by heat capacity |
| --- | --- | --- | --- | --- | --- | --- | --- | --- | --- | --- |
| 50 | 8.194 | 7.456 | 0.857 | 0.020 | 0.004 | 0.000 | 5.362 | 0.140 | 5.502 | 2.9% |
| 100 | 6.538 | 5.883 | 0.467 | 0.009 | 0.003 | 0.000 | 3.978 | 0.318 | 4.296 | 4.6% |
| 150 | 4.661 | 4.289 | 0.379 | 0.007 | 0.002 | 0.000 | 2.730 | 0.379 | 3.110 | 6.0% |
| 200 | 3.610 | 3.386 | 0.354 | 0.005 | 0.002 | 0.000 | 2.044 | 0.406 | 2.450 | 7.3% |
| 300 | 2.549 | 2.449 | 0.349 | 0.004 | 0.001 | 0.000 | 1.356 | 0.426 | 1.782 | 10.2% |
| 400 | 2.018 | 1.966 | 0.357 | 0.003 | 0.001 | 0.000 | 1.016 | 0.431 | 1.447 | 13.1% |
| 500 | 1.697 | 1.669 | 0.364 | 0.003 | 0.001 | 0.000 | 0.812 | 0.431 | 1.243 | 16.0% |
| 600 | 1.482 | 1.466 | 0.369 | 0.003 | 0.001 | 0.000 | 0.676 | 0.429 | 1.105 | 18.9% |
| 750 | 1.263 | 1.257 | 0.372 | 0.003 | 0.000 | 0.000 | 0.541 | 0.423 | 0.964 | 23.2% |
| 900 | 1.115 | 1.115 | 0.373 | 0.002 | 0.000 | 0.000 | 0.451 | 0.417 | 0.868 | 27.2% |

At 300 K the principal values are 0.349, 2.45 and 2.55, and the terms between branches give 24% of the mean. From 300 to 600 K the mean goes as T to the power −0.69, where particles with a classical heat capacity would give −1. The value at 50 K hangs on few modes, and is the least sure.

With the heat capacity C, the mean conductivity gives the diffusivity κ/C, which sets how fast a change of temperature spreads, and the effusivity √(κC), which sets how much heat a surface takes up.

| T (K) | κ (W/(m K)) | C (MJ/(m³ K)) | Diffusivity (mm²/s) | Effusivity (W √s/(m² K)) |
| --- | --- | --- | --- | --- |
| 100 | 4.30 | 1.43 | 3.00 | 2480 |
| 300 | 1.78 | 2.36 | 0.754 | 2050 |
| 600 | 1.11 | 2.60 | 0.425 | 1700 |

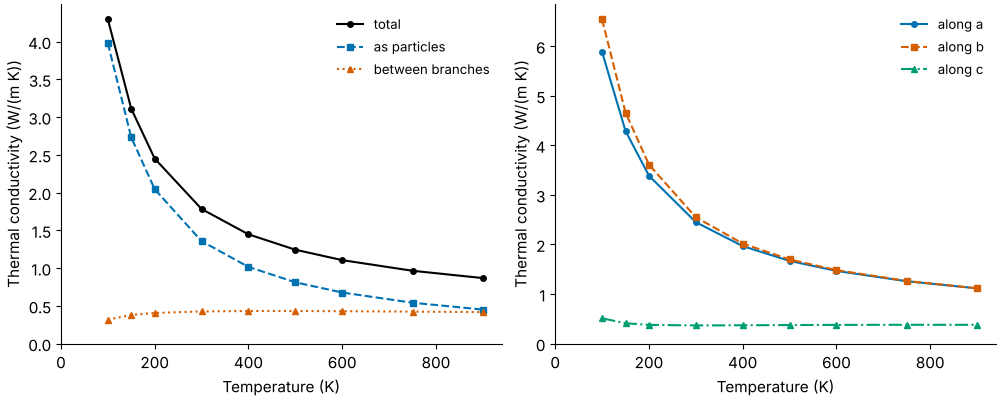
The lattice's thermal conductivity of S175, from the first run (on a mesh, with Lorentzian lines), as the mean over directions with its two parts (left), and in total along the conventional cell's axes (right).

#### Which phonons carry it

| Frequency (THz) | Particle conductivity at 300 K (mW/(m K)) |
| --- | --- |
| 0.00 to 0.89 | 46.6 |
| 0.89 to 1.77 | 61.4 |
| 1.77 to 2.66 | 179.4 |
| 2.66 to 3.54 | 362.7 |
| 3.54 to 4.43 | 221.7 |
| 4.43 to 5.31 | 181.0 |
| 5.31 to 6.20 | 111.1 |
| 6.20 to 7.08 | 41.6 |
| 7.08 to 7.97 | 44.1 |
| 7.97 to 8.85 | 6.4 |
| 8.85 to 9.74 | 0.0 |
| 9.74 to 10.62 | 14.7 |
| 10.62 to 11.51 | 15.0 |
| 11.51 to 12.39 | 28.1 |
| 12.39 to 13.28 | 19.5 |
| 13.28 to 14.16 | 12.8 |
| 14.16 to 15.05 | 2.4 |
| 15.05 to 15.93 | 4.0 |
| 15.93 to 16.82 | 2.2 |
| 16.82 to 17.70 | 1.7 |

| Mean free path up to (nm) | Share of the particle conductivity |
| --- | --- |
| 0.24 | 1.0% |
| 0.48 | 3.6% |
| 0.96 | 10.3% |
| 1.9 | 22.6% |
| 3.9 | 33.6% |
| 7.7 | 54.9% |
| 15 | 76.0% |
| 31 | 96.6% |

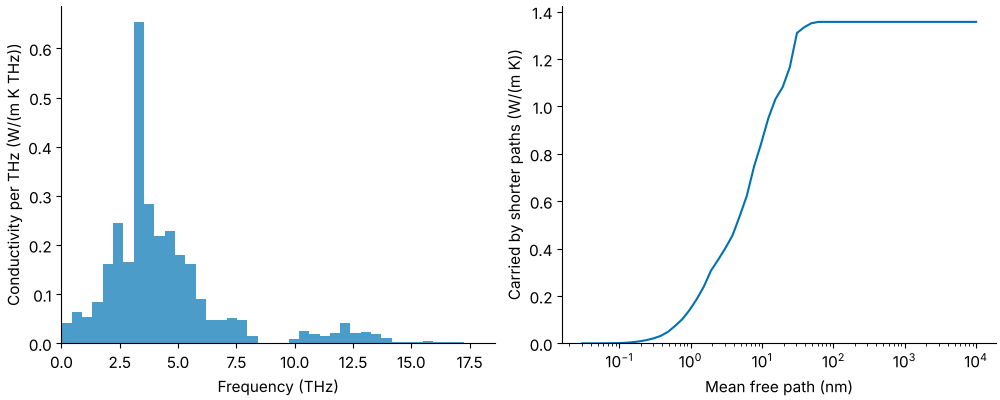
Which phonons of S175 carry the particle part of the conductivity at 300 K, by frequency (left) and accumulated over mean free path (right). Half of it comes from under 3.8 THz, and half from paths shorter than 7.0 nm.

Walls a distance L apart add a rate of about v/L to each mode. This is the mean conductivity with them, taking the terms between branches as unchanged, beside that of an isotopically pure crystal.

| T (K) | Large crystal | L = 10 nm | L = 30 nm | L = 100 nm | L = 1,000 nm | No isotopes |
| --- | --- | --- | --- | --- | --- | --- |
| 100 | 4.30 | 1.43 | 2.22 | 3.15 | 4.11 | 4.31 |
| 300 | 1.78 | 1.24 | 1.49 | 1.66 | 1.77 | 1.78 |
| 600 | 1.11 | 0.927 | 1.02 | 1.08 | 1.10 | 1.11 |

#### Convergence

At 300 K, as means over directions in W/(m K):

| Run | Wave vectors | Range of the constants (Å) | As particles | Between branches | Total |
| --- | --- | --- | --- | --- | --- |
| Main | 336 | 5.20 | 1.356 | 0.426 | 1.782 |
| Coarser mesh | 120 | 5.20 | 1.179 | 0.482 | 1.661 |
| Coarser mesh and shorter range | 120 | 4.26 | 1.133 | 0.478 | 1.611 |

The runs' differences give an error bar on the mean at 300 K. Where the finer mesh gives more, what a mesh misses is taken to go as its spacing.

| Source | Arithmetic | Change (W/(m K)) |
| --- | --- | --- |
| Mesh, carried on to an endless one | (1.782 − 1.661)/(∛(336/120) − 1) | 0.296 |
| Range of the constants | 1.611 − 1.661 | −0.050 |

The root of the sum of their squares is 0.300 W/(m K).

A finite mesh misses the longest sound waves, and relaxation times treat collisions that keep the crystal momentum as if they resisted the flow. Both tend to make the value too low, and leaving out four-phonon scattering and defects makes it too high.

### The polymorph's values

At 300 K the mean is 1.8 ± 0.3 W/(m K). That bar is the mean's alone, and covers the mesh and the range of the third-order constants, but those constants weren't tested against DFT for S175. It doesn't cover the harmonic supercell's size, four-phonon scattering, the shift of frequencies with temperature or defects, which may matter more.

At 300 K S175 conducts 2.45, 2.55 and 0.366 W/(m K) along its conventional axes a, b and c. Half of its particle part comes from mean free paths under 7.0 nm, and grains of 30 nm would bring the mean down to 1.49 W/(m K).

In S175 the modes' widths at 300 K average 10% of their frequencies, counting none as over 100%, and modes wider than their frequency hold 0.1% of the heat capacity. The theory takes the widths to be small, so the value is far rougher than its bar. This is the lattice's part alone. If it is a metal, as in the DFT that relaxed it, the electrons carry heat too and scatter the phonons, and both are left out. In S175 62% of the rms force at 600 K isn't harmonic, so its values at that temperature and above are rough. For Hg in S175 54% of the rms force isn't harmonic at 300 K, so that element's motion is rough from there. No separate long-range electric term is added to the phonons, so the splitting of longitudinal from transverse optical modes is missing at Γ and rough near it. The values are for a perfect crystal, and assume that the phase survives at each temperature.



Further known sources of error: the mesh of k-points or wave vectors.

## Inelastic neutron scattering of polymorph S175

The phonons here are calculated in the learned interatomic potential that was used for the structure search.

A neutron that creates a phonon loses that phonon's energy, so the scattering at each momentum transfer Q maps the spectrum. For one mode of angular frequency ω and eigenvector e, the strength is |Σ b·exp(−Q·U·Q/2)·(Q·e)/√m|²·(n + 1)·ħ/(2ω). Σ runs over the primitive cell's N atoms, b is the natural element's coherent scattering length in pymatgen's table, U the atom's mean square displacement, m its mass and n the mode's occupation. The dynamical matrix is taken at Q with the atoms' positions in its phases, so e already holds the phase factor through which the atoms interfere. S(Q, E) is the sum of the strengths in an energy bin, averaged over the directions of Q, and divided by N and by the bin's width. Modes under 0.1 THz are left out.

### Polymorph S175

The phonons are the learned potential's, from a supercell of 2688 atoms. In each of 40 shells of Q, 0.25 1/Å thick, 100 vectors were drawn at random. The table gives S(Q, E) in thousandths of fm² per meV and atom, averaged over ranges of Q in 1/Å. Empty rows are skipped. Below the optical modes the scattering comes from few of the vectors, and is the least sure. Warming fills the low modes, but its thermal factor also weakens every one-phonon line, so the warm spectrum can lie under the cold one at high energies.

| Energy (meV) | 20 K, Q 0 to 2 | 20 K, Q 2 to 4 | 20 K, Q 4 to 6 | 20 K, Q 6 to 8 | 20 K, Q 8 to 10 | 300 K, Q 2 to 10 |
| --- | --- | --- | --- | --- | --- | --- |
| 0.0 to 1.9 | 1.7 | 51.6 | 112.6 | 260.9 | 352.7 | 583.5 |
| 1.9 to 3.8 | 5.5 | 122.9 | 285.2 | 519.6 | 848.2 | 956.6 |
| 3.8 to 5.7 | 9.5 | 94.0 | 259.7 | 466.1 | 695.3 | 615.6 |
| 5.7 to 7.6 | 8.0 | 60.0 | 157.3 | 277.8 | 432.9 | 314.1 |
| 7.6 to 9.5 | 5.7 | 33.4 | 87.1 | 151.3 | 219.7 | 143.7 |
| 9.5 to 11.4 | 3.3 | 22.0 | 53.3 | 101.3 | 150.1 | 97.2 |
| 11.4 to 13.3 | 2.1 | 16.1 | 34.0 | 69.1 | 108.9 | 73.3 |
| 13.3 to 15.2 | 1.1 | 12.9 | 26.2 | 55.9 | 85.2 | 65.0 |
| 15.2 to 17.1 | 1.1 | 8.9 | 21.8 | 45.2 | 65.4 | 46.4 |
| 17.1 to 19.1 | 1.2 | 11.4 | 22.0 | 43.7 | 65.8 | 42.1 |
| 19.1 to 21.0 | 0.7 | 10.2 | 22.0 | 43.1 | 63.3 | 43.6 |
| 21.0 to 22.9 | 0.8 | 7.3 | 17.8 | 33.5 | 50.0 | 33.0 |
| 22.9 to 24.8 | 0.8 | 7.3 | 19.3 | 33.1 | 51.0 | 32.0 |
| 24.8 to 26.7 | 0.6 | 3.4 | 9.7 | 15.6 | 25.1 | 15.0 |
| 26.7 to 28.6 | 1.1 | 7.0 | 17.0 | 32.0 | 45.6 | 27.0 |
| 28.6 to 30.5 | 1.2 | 5.9 | 14.4 | 25.5 | 38.5 | 21.9 |
| 30.5 to 32.4 | 0.9 | 4.4 | 10.5 | 19.8 | 31.6 | 17.3 |
| 32.4 to 34.3 | 0.3 | 1.4 | 3.0 | 6.3 | 10.0 | 5.3 |
| 34.3 to 36.2 | 0.0 | 0.1 | 0.5 | 0.9 | 1.1 | 0.6 |
| 40.0 to 41.9 | 0.1 | 6.7 | 17.5 | 31.9 | 51.0 | 28.1 |
| 41.9 to 43.8 | 0.4 | 9.7 | 25.4 | 45.2 | 73.0 | 39.7 |
| 43.8 to 45.7 | 0.9 | 15.2 | 40.4 | 70.8 | 101.5 | 57.3 |
| 45.7 to 47.6 | 1.2 | 13.3 | 34.8 | 70.1 | 104.4 | 54.9 |
| 47.6 to 49.5 | 0.8 | 9.8 | 25.3 | 45.9 | 70.0 | 37.0 |
| 49.5 to 51.4 | 1.0 | 8.1 | 24.0 | 41.9 | 61.9 | 32.9 |
| 51.4 to 53.3 | 1.2 | 8.0 | 24.5 | 39.9 | 61.1 | 31.9 |
| 53.3 to 55.2 | 1.1 | 7.1 | 19.2 | 33.2 | 49.2 | 25.6 |
| 55.2 to 57.2 | 1.5 | 6.7 | 20.2 | 33.3 | 48.0 | 25.3 |
| 57.2 to 59.1 | 1.0 | 4.4 | 12.0 | 19.5 | 31.4 | 15.5 |
| 59.1 to 61.0 | 1.9 | 7.5 | 20.5 | 37.8 | 50.8 | 26.8 |
| 61.0 to 62.9 | 1.2 | 5.1 | 13.6 | 23.9 | 37.7 | 18.1 |
| 62.9 to 64.8 | 1.3 | 4.7 | 13.2 | 25.5 | 31.4 | 16.9 |
| 64.8 to 66.7 | 1.8 | 7.3 | 17.5 | 32.7 | 48.5 | 23.9 |
| 66.7 to 68.6 | 1.6 | 6.1 | 14.7 | 26.2 | 40.8 | 19.6 |
| 68.6 to 70.5 | 0.4 | 1.6 | 3.6 | 6.9 | 10.5 | 5.0 |
| 70.5 to 72.4 | 0.2 | 0.7 | 2.2 | 2.9 | 6.8 | 2.7 |
| 72.4 to 74.3 | 0.1 | 0.4 | 0.7 | 1.6 | 2.5 | 1.1 |

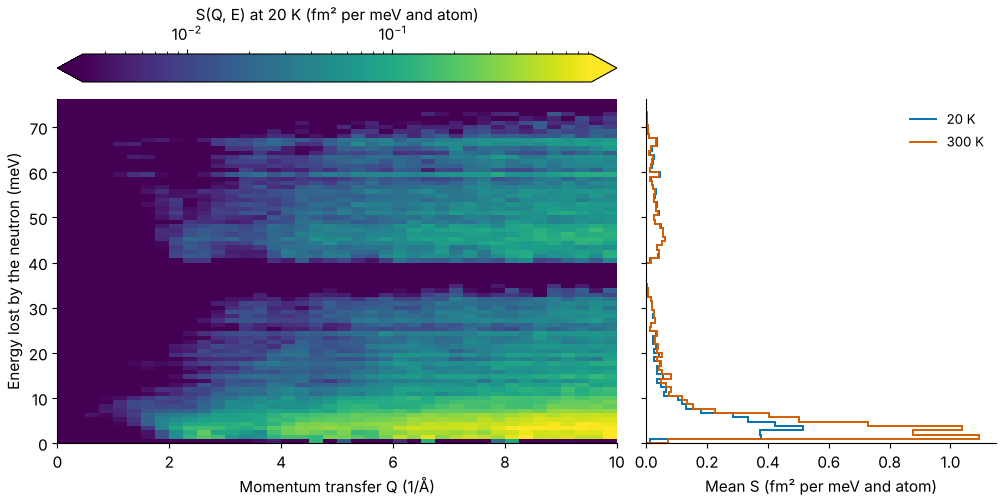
The coherent one-phonon scattering by a powder of S175 at 20 K (left, on a logarithmic scale), and its mean over Q from 2 to 10 1/Å at two temperatures (right). The speckle comes from sampling 100 vectors in each shell of Q.

These are the peaks of the mean spectrum at 20 K. A peak is a bin, 0.95 meV wide, that stands over three combined standard errors above the dip between it and any higher one. The search starts after the first bin that lies wholly above 0.1 THz, and at most the ten highest are listed.

| Energy (meV) | THz | S (fm² per meV and atom) | Standard error of S over ten batches of directions |
| --- | --- | --- | --- |
| 3.3 | 0.81 | 0.5144 | ±0.0066 |
| 14.8 | 3.57 | 0.0563 | ±0.0011 |
| 17.6 | 4.26 | 0.0465 | ±0.0010 |
| 19.5 | 4.72 | 0.0423 | ±0.0007 |
| 24.3 | 5.87 | 0.0318 | ±0.0009 |
| 45.2 | 10.94 | 0.0628 | ±0.0019 |
| 51.0 | 12.32 | 0.0417 | ±0.0020 |
| 55.7 | 13.47 | 0.0310 | ±0.0011 |
| 59.5 | 14.39 | 0.0461 | ±0.0017 |
| 66.2 | 16.01 | 0.0345 | ±0.0012 |

### Limits

As a test, six supercells were drawn from the harmonic phonons' own distribution of displacements, with zero-point motion. This is the rms force that the harmonic constants miss in them, as a share of the whole, at the first of 100, 300 and 600 K where it passes 40%. The test's supercell is smaller than the phonons', and has harmonic constants of its own. A large share need not shift an element's mean frequency much.

| T (K) | All atoms of S175 | O | Na | Ag | In | Hg |
| --- | --- | --- | --- | --- | --- | --- |
| 300 | 31% | 23% | 28% | 53% | 23% | 54% |
| 600 | 62% | 32% | 37% | 87% | 31% | 81% |

The bars cover the sampling alone. Incoherent scattering, absorption, scattering by several phonons and the modes' widths are left out, as is which Q and E an instrument can reach. In S175 62% of the rms force at 600 K isn't harmonic, so its values at that temperature and above are rough. For Hg in S175 54% of the rms force isn't harmonic at 300 K, so that element's motion is rough from there. No separate long-range electric term is added to the phonons, so the splitting of longitudinal from transverse optical modes is missing at Γ and rough near it. Neutrons are strongly absorbed by natural Hg and In, and that absorption is left out.

## Powder patterns and thermal motion of polymorph S175

DFT here is VASP in r²SCAN+rVV10.

The phonons here are calculated in the learned interatomic potential that was used for the structure search.

A powder pattern is how a laboratory would recognise the phase. The lines' places follow from the cell by Bragg's law, λ = 2d sin θ, and their strengths from the structure factor F = Σ f·exp(−2π² g·U·g)·exp(2πi g·r), summed over the atoms. Here g is the reciprocal vector of length 1/d, r an atom's place, U its tensor of mean square displacements, and f its scattering strength. For X-rays f starts at the atomic number and falls with sin θ/λ, and for neutrons it's a fixed length, which doesn't grow with the atomic number. Both come from standard tables for neutral, natural atoms. The wavelength is set to λ = 1.5406 Å (copper Kα₁) throughout.

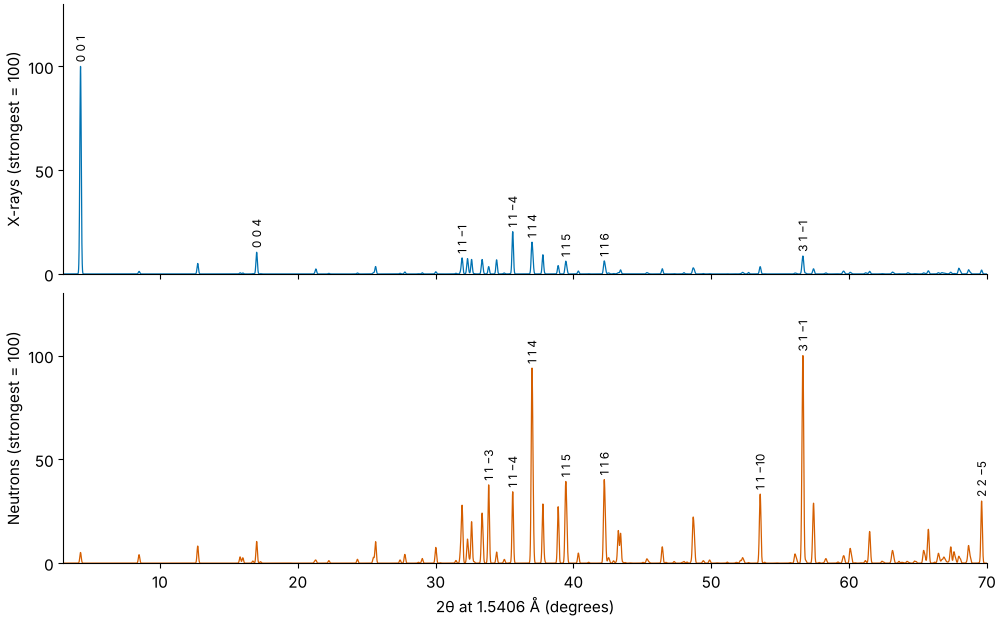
The calculated powder pattern of S175, for X-rays (top) and neutrons (bottom). Lines are given a full width of 0.12°, and some strong peaks are labelled, in the conventional cell of S175, by the reflection that adds the most at their top.

### Polymorph S175

DFT's static cell, in Pm, has a = 5.588, b = 3.228 and c = 20.772 Å, with α = 90.0°, β = 95.2° and γ = 90.0°. The thermal strain comes from the learned potential's phonons in twelve strained cells. To first order it is the elastic compliance times Σ E·γ/V, where E is a mode's energy with its zero-point part, γ its Grüneisen tensor and V the volume. At 300 K that gives 0.56%, 0.67% and 0.63% along a, b and c. The cell then has a = 5.620, b = 3.249 and c = 20.902 Å, with α = 90.0°, β = 95.0° and γ = 90.0°, which is 1.9% larger in volume. The fractional coordinates are left as DFT's.

#### Thermal motion

An atom of mass m has U = Σ E·e·e*/(m·ω²), averaged over the mesh's wave vectors and summed over the branches, where E is a mode's energy with its zero-point part and e the atom's part of its eigenvector. These come from the learned potential's harmonic phonons, on a mesh of 20×12×4. A finite mesh misses a little of the longest waves' motion. At 300 K the distinct sites have the following, in Å², with B = 8π²U for the mean.

| Element and Wyckoff letter | x | y | z | Least U | Middle | Greatest | Mean U | B |
| --- | --- | --- | --- | --- | --- | --- | --- | --- |
| O a | 0.3488 | 0.9996 | 0.4268 | 0.0055 | 0.0055 | 0.0070 | 0.0060 | 0.47 |
| O b | 0.2319 | 0.4992 | 0.5748 | 0.0056 | 0.0057 | 0.0071 | 0.0061 | 0.48 |
| O a | 0.9773 | 0.9996 | 0.3135 | 0.0058 | 0.0058 | 0.0072 | 0.0063 | 0.50 |
| O a | 0.1029 | 0.9990 | 0.6851 | 0.0059 | 0.0061 | 0.0067 | 0.0062 | 0.49 |
| O b | 0.8487 | 0.4996 | 0.4268 | 0.0055 | 0.0055 | 0.0070 | 0.0060 | 0.47 |
| O a | 0.7320 | 0.9992 | 0.5750 | 0.0056 | 0.0057 | 0.0072 | 0.0062 | 0.49 |
| O b | 0.4772 | 0.4995 | 0.3135 | 0.0058 | 0.0058 | 0.0072 | 0.0063 | 0.50 |
| O b | 0.6021 | 0.4990 | 0.6854 | 0.0060 | 0.0060 | 0.0072 | 0.0064 | 0.51 |
| Na a | 0.0415 | 0.0000 | 0.5052 | 0.0090 | 0.0104 | 0.0105 | 0.0100 | 0.79 |
| Na a | 0.2865 | 0.9995 | 0.2434 | 0.0115 | 0.0128 | 0.0128 | 0.0123 | 0.98 |
| Na b | 0.5421 | 0.5000 | 0.5052 | 0.0090 | 0.0104 | 0.0104 | 0.0100 | 0.79 |
| Na b | 0.7881 | 0.4997 | 0.2437 | 0.0115 | 0.0128 | 0.0128 | 0.0124 | 0.98 |
| Ag a | 0.8706 | 0.9977 | 0.8964 | 0.0151 | 0.0354 | 0.0450 | 0.0318 | 2.51 |
| Ag a | 0.1464 | 0.9977 | 0.7914 | 0.0078 | 0.0371 | 0.0421 | 0.0290 | 2.29 |
| Ag b | 0.3057 | 0.4976 | 0.8979 | 0.0125 | 0.0284 | 0.0455 | 0.0288 | 2.27 |
| Ag a | 0.2132 | 0.9976 | 0.0060 | 0.0112 | 0.0412 | 0.0505 | 0.0343 | 2.71 |
| In a | 0.4182 | 0.9991 | 0.6333 | 0.0038 | 0.0039 | 0.0073 | 0.0050 | 0.39 |
| In b | 0.1639 | 0.4995 | 0.3724 | 0.0037 | 0.0037 | 0.0065 | 0.0046 | 0.37 |
| In b | 0.9187 | 0.4991 | 0.6338 | 0.0038 | 0.0039 | 0.0073 | 0.0050 | 0.39 |
| In a | 0.6637 | 0.9996 | 0.3723 | 0.0037 | 0.0037 | 0.0066 | 0.0046 | 0.37 |
| Hg b | 0.0788 | 0.4978 | 0.1192 | 0.0215 | 0.0317 | 0.0322 | 0.0284 | 2.25 |
| Hg b | 0.6230 | 0.4980 | 0.7971 | 0.0118 | 0.0308 | 0.0375 | 0.0267 | 2.11 |
| Hg a | 0.5790 | 0.9982 | 0.1227 | 0.0177 | 0.0330 | 0.0360 | 0.0289 | 2.28 |
| Hg b | 0.6948 | 0.4976 | 0.9989 | 0.0171 | 0.0326 | 0.0424 | 0.0307 | 2.42 |

| T (K) | Mean U of O | Mean U of Na | Mean U of Ag | Mean U of In | Mean U of Hg |
| --- | --- | --- | --- | --- | --- |
| 0 | 0.0029 | 0.0039 | 0.0026 | 0.0011 | 0.0021 |
| 100 | 0.0035 | 0.0051 | 0.0106 | 0.0019 | 0.0097 |
| 200 | 0.0047 | 0.0079 | 0.0207 | 0.0033 | 0.0192 |
| 300 | 0.0062 | 0.0112 | 0.0310 | 0.0048 | 0.0287 |
| 400 | 0.0078 | 0.0145 | 0.0412 | 0.0063 | 0.0382 |
| 600 | 0.0112 | 0.0215 | 0.0618 | 0.0094 | 0.0573 |
| 900 | 0.0165 | 0.0320 | 0.0926 | 0.0141 | 0.0859 |

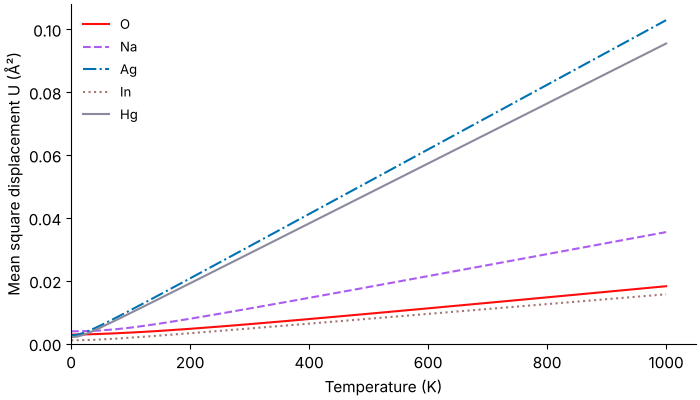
The harmonic mean square displacement along one direction in S175, averaged over directions and over each element's atoms. What remains at 0 K is zero-point motion.

#### The strongest X-ray line, worked through

For 0 0 1, d = 20.8211 Å, so 2θ = 4.24° and sin θ/λ = 0.0240 per Å. Each element's sum is over its atoms in the calculated cell of 24, and holds their phases and thermal factors.

| Element | f (electrons) | Sum, real part | Imaginary part |
| --- | --- | --- | --- |
| O | 7.95 | −5.141 | −0.012 |
| Na | 10.89 | −1.917 | 1.932 |
| Ag | 46.79 | 2.851 | −2.132 |
| In | 48.75 | −2.726 | −0.051 |
| Hg | 79.71 | 2.739 | 0.413 |

Adding f times each sum gives |F| = 164.4 electrons. The line's strength is |F|² times the number of equivalent reflections, 2, times the Lorentz and polarisation factor (1 + cos²2θ)/(sin²θ·cos θ) = 1458.2. Neutrons have the same form without the factor 1 + cos²2θ.

#### Lines

From 2θ = 3.1° to 70°, 117 distinct reflections reach 1% of the strongest for X-rays or for neutrons. Reflections that overlap are listed apart.

| h k l | d (Å) | 2θ (°) | Equivalents | X-ray F (electrons) | X-ray strength (strongest = 100) | Neutron F (fm) | Neutron strength (strongest = 100) |
| --- | --- | --- | --- | --- | --- | --- | --- |
| 0 0 1 | 20.8211 | 4.24 | 2 | 164.4 | 100.0 | 3.8 | 6.5 |
| 0 0 2 | 10.4105 | 8.49 | 2 | 36.8 | 1.2 | 6.8 | 5.2 |
| 0 0 3 | 6.9404 | 12.74 | 2 | 111.8 | 5.1 | 14.5 | 10.4 |
| 1 0 0 | 5.5980 | 15.82 | 2 | 46.3 | 0.6 | 10.8 | 3.8 |
| 1 0 −1 | 5.5294 | 16.02 | 2 | 43.3 | 0.5 | 10.2 | 3.3 |
| 1 0 1 | 5.2906 | 16.74 | 2 | 26.6 | 0.2 | 6.6 | 1.3 |
| 0 0 4 | 5.2053 | 17.02 | 2 | 215.9 | 10.5 | 21.7 | 13.2 |
| 1 0 3 | 4.1812 | 21.23 | 2 | 38.8 | 0.2 | 7.7 | 1.1 |
| 0 0 5 | 4.1642 | 21.32 | 2 | 129.2 | 2.4 | 9.4 | 1.6 |
| 1 0 −4 | 3.9911 | 22.26 | 2 | 47.7 | 0.3 | 9.7 | 1.6 |
| 1 0 4 | 3.6550 | 24.33 | 2 | 64.6 | 0.4 | 12.9 | 2.3 |
| 1 0 −5 | 3.4915 | 25.49 | 2 | 82.7 | 0.7 | 16.3 | 3.4 |
| 0 0 6 | 3.4702 | 25.65 | 2 | 192.9 | 3.6 | 32.1 | 13.1 |
| 0 1 0 | 3.2493 | 27.43 | 2 | 61.2 | 0.3 | 13.2 | 1.9 |
| 0 1 1 | 3.2105 | 27.76 | 4 | 52.7 | 0.5 | 11.2 | 2.7 |
| 1 0 5 | 3.2087 | 27.78 | 2 | 80.1 | 0.5 | 15.8 | 2.7 |
| 1 0 −6 | 3.0730 | 29.03 | 2 | 88.1 | 0.6 | 16.8 | 2.8 |
| 0 0 7 | 2.9744 | 30.02 | 2 | 123.5 | 1.0 | 32.0 | 9.6 |
| 1 0 6 | 2.8397 | 31.48 | 2 | 71.6 | 0.3 | 13.7 | 1.6 |
| 1 1 0 | 2.8102 | 31.82 | 4 | 76.8 | 0.7 | 19.3 | 6.3 |
| 2 0 −1 | 2.8069 | 31.86 | 2 | 101.2 | 0.6 | 19.4 | 3.2 |
| 1 1 −1 | 2.8014 | 31.92 | 4 | 204.9 | 5.0 | 36.8 | 22.7 |
| 2 0 0 | 2.7990 | 31.95 | 2 | 209.5 | 2.6 | 37.8 | 11.9 |
| 1 1 1 | 2.7688 | 32.31 | 4 | 219.1 | 5.6 | 26.6 | 11.6 |
| 2 0 −2 | 2.7647 | 32.36 | 2 | 208.6 | 2.5 | 23.3 | 4.4 |
| 0 1 4 | 2.7565 | 32.45 | 4 | 43.1 | 0.2 | 10.1 | 1.6 |
| 1 1 −2 | 2.7437 | 32.61 | 4 | 208.2 | 5.0 | 32.5 | 17.0 |
| 2 0 1 | 2.7424 | 32.63 | 2 | 191.3 | 2.1 | 32.5 | 8.5 |
| 1 1 2 | 2.6835 | 33.36 | 4 | 224.4 | 5.5 | 39.4 | 24.0 |
| 2 0 −3 | 2.6789 | 33.42 | 2 | 214.0 | 2.5 | 37.9 | 11.1 |
| 1 1 −3 | 2.6456 | 33.85 | 4 | 148.8 | 2.3 | 46.3 | 32.1 |
| 2 0 2 | 2.6453 | 33.86 | 2 | 151.1 | 1.2 | 45.7 | 15.7 |
| 0 0 8 | 2.6026 | 34.43 | 2 | 365.5 | 6.8 | 30.5 | 6.8 |
| 0 1 5 | 2.5619 | 35.00 | 4 | 51.4 | 0.3 | 11.7 | 1.9 |
| 2 0 3 | 2.5201 | 35.60 | 2 | 376.4 | 6.7 | 46.7 | 14.9 |
| 1 1 −4 | 2.5197 | 35.60 | 4 | 380.0 | 13.7 | 45.8 | 28.7 |
| 1 1 4 | 2.4285 | 36.99 | 4 | 384.2 | 12.9 | 88.5 | 100.0 |
| 2 0 −5 | 2.4238 | 37.06 | 2 | 368.0 | 5.9 | 84.9 | 45.8 |
| 2 0 4 | 2.3794 | 37.78 | 2 | 268.1 | 3.0 | 43.5 | 11.6 |
| 1 1 −5 | 2.3785 | 37.79 | 4 | 276.3 | 6.3 | 44.9 | 24.8 |
| 0 1 6 | 2.3720 | 37.90 | 4 | 47.9 | 0.2 | 10.3 | 1.3 |
| 0 0 9 | 2.3135 | 38.90 | 2 | 321.8 | 4.0 | 76.9 | 34.4 |
| 1 1 5 | 2.2833 | 39.43 | 4 | 259.4 | 5.1 | 59.9 | 40.8 |
| 2 0 −6 | 2.2788 | 39.51 | 2 | 274.8 | 2.8 | 64.9 | 23.9 |
| 2 0 5 | 2.2338 | 40.34 | 2 | 122.0 | 0.5 | 17.1 | 1.6 |
| 1 1 −6 | 2.2325 | 40.37 | 4 | 112.1 | 0.9 | 20.7 | 4.7 |
| 1 1 6 | 2.1383 | 42.23 | 4 | 289.6 | 5.4 | 66.3 | 44.2 |
| 2 0 −7 | 2.1343 | 42.31 | 2 | 290.1 | 2.7 | 66.2 | 22.0 |
| 2 1 −1 | 2.1241 | 42.53 | 4 | 72.7 | 0.3 | 15.3 | 2.3 |
| 2 1 0 | 2.1207 | 42.60 | 4 | 65.9 | 0.3 | 13.8 | 1.9 |
| 2 1 −2 | 2.1056 | 42.92 | 4 | 59.0 | 0.2 | 12.1 | 1.4 |
| 2 0 6 | 2.0906 | 43.24 | 2 | 94.3 | 0.3 | 38.6 | 7.2 |
| 1 1 −7 | 2.0891 | 43.27 | 4 | 81.4 | 0.4 | 37.4 | 13.5 |
| 0 0 10 | 2.0821 | 43.43 | 2 | 252.9 | 2.0 | 61.4 | 18.0 |
| 1 1 7 | 1.9992 | 45.32 | 4 | 100.0 | 0.6 | 16.2 | 2.3 |
| 2 0 −8 | 1.9955 | 45.41 | 2 | 98.9 | 0.3 | 15.9 | 1.1 |
| 2 0 7 | 1.9544 | 46.42 | 2 | 180.6 | 0.9 | 28.2 | 3.4 |
| 1 1 −8 | 1.9529 | 46.46 | 4 | 185.8 | 1.8 | 29.1 | 7.2 |
| 0 0 11 | 1.8928 | 48.03 | 2 | 156.0 | 0.6 | 15.9 | 1.0 |
| 1 1 8 | 1.8689 | 48.68 | 4 | 231.0 | 2.5 | 55.5 | 24.3 |
| 2 0 −9 | 1.8656 | 48.77 | 2 | 239.1 | 1.3 | 57.0 | 12.8 |
| 1 1 −9 | 1.8260 | 49.90 | 4 | 40.3 | 0.1 | 12.7 | 1.2 |
| 0 1 10 | 1.7532 | 52.13 | 4 | 67.0 | 0.2 | 15.4 | 1.7 |
| 1 1 9 | 1.7487 | 52.27 | 4 | 131.6 | 0.7 | 20.6 | 3.0 |
| 2 0 −10 | 1.7458 | 52.37 | 2 | 115.3 | 0.3 | 17.4 | 1.1 |
| 2 0 9 | 1.7108 | 53.52 | 2 | 250.9 | 1.2 | 65.3 | 14.4 |
| 1 1 −10 | 1.7093 | 53.57 | 4 | 263.6 | 2.6 | 68.6 | 31.6 |
| 1 1 10 | 1.6388 | 56.07 | 4 | 110.3 | 0.4 | 28.7 | 5.2 |
| 2 0 −11 | 1.6362 | 56.17 | 2 | 88.0 | 0.1 | 24.1 | 1.8 |
| 0 1 11 | 1.6357 | 56.19 | 4 | 62.7 | 0.1 | 14.1 | 1.2 |
| 0 2 0 | 1.6247 | 56.61 | 2 | 469.5 | 3.7 | 131.2 | 52.9 |
| 3 1 −1 | 1.6229 | 56.67 | 4 | 450.6 | 6.8 | 127.5 | 99.8 |
| 2 0 10 | 1.6044 | 57.39 | 2 | 243.4 | 1.0 | 69.4 | 14.5 |
| 1 1 −11 | 1.6030 | 57.44 | 4 | 234.2 | 1.8 | 65.6 | 25.9 |
| 0 0 13 | 1.6016 | 57.49 | 2 | 52.1 | 0.0 | 18.3 | 1.0 |
| 0 2 3 | 1.5819 | 58.28 | 4 | 75.7 | 0.2 | 13.3 | 1.0 |
| 3 1 2 | 1.5808 | 58.33 | 4 | 86.8 | 0.2 | 15.5 | 1.4 |
| 0 2 4 | 1.5509 | 59.56 | 4 | 143.7 | 0.6 | 18.9 | 2.0 |
| 3 1 3 | 1.5500 | 59.60 | 4 | 133.3 | 0.5 | 16.2 | 1.5 |
| 3 1 −5 | 1.5487 | 59.66 | 4 | 154.1 | 0.7 | 21.6 | 2.7 |
| 1 1 11 | 1.5388 | 60.08 | 4 | 150.3 | 0.7 | 36.8 | 7.6 |
| 2 1 −10 | 1.5378 | 60.12 | 4 | 62.4 | 0.1 | 14.3 | 1.2 |
| 2 0 −12 | 1.5365 | 60.18 | 2 | 134.1 | 0.3 | 34.0 | 3.2 |
| 2 0 11 | 1.5076 | 61.45 | 2 | 173.1 | 0.4 | 49.7 | 6.7 |
| 1 1 −12 | 1.5063 | 61.51 | 4 | 187.9 | 1.0 | 53.1 | 15.3 |
| 0 0 14 | 1.4872 | 62.39 | 2 | 102.3 | 0.1 | 20.7 | 1.1 |
| 0 2 6 | 1.4715 | 63.13 | 4 | 121.4 | 0.4 | 25.0 | 3.2 |
| 3 1 5 | 1.4709 | 63.16 | 4 | 127.6 | 0.4 | 26.6 | 3.7 |
| 3 1 −7 | 1.4692 | 63.24 | 4 | 122.5 | 0.4 | 24.3 | 3.1 |
| 2 1 −11 | 1.4613 | 63.62 | 4 | 63.0 | 0.1 | 14.7 | 1.1 |
| 2 1 10 | 1.4386 | 64.75 | 4 | 67.6 | 0.1 | 15.5 | 1.2 |
| 0 2 7 | 1.4259 | 65.40 | 4 | 94.7 | 0.2 | 27.0 | 3.6 |
| 3 1 6 | 1.4255 | 65.42 | 4 | 104.3 | 0.3 | 27.1 | 3.6 |
| 3 1 −8 | 1.4237 | 65.51 | 4 | 92.8 | 0.2 | 29.4 | 4.3 |
| 2 0 12 | 1.4198 | 65.71 | 2 | 221.7 | 0.6 | 57.6 | 8.2 |
| 1 1 −13 | 1.4186 | 65.77 | 4 | 221.9 | 1.2 | 57.3 | 16.2 |
| 2 2 −1 | 1.4061 | 66.44 | 4 | 78.1 | 0.1 | 16.6 | 1.3 |
| 2 2 0 | 1.4051 | 66.49 | 4 | 132.7 | 0.4 | 29.7 | 4.3 |
| 4 0 −2 | 1.4034 | 66.58 | 2 | 125.9 | 0.2 | 28.0 | 1.9 |
| 2 2 −2 | 1.4007 | 66.73 | 4 | 145.0 | 0.5 | 18.2 | 1.6 |
| 4 0 0 | 1.3995 | 66.79 | 2 | 144.5 | 0.2 | 20.5 | 1.0 |
| 2 2 1 | 1.3978 | 66.88 | 4 | 122.8 | 0.3 | 26.1 | 3.3 |
| 4 0 −3 | 1.3959 | 66.99 | 2 | 134.3 | 0.2 | 26.1 | 1.6 |
| 2 2 −3 | 1.3891 | 67.36 | 4 | 138.6 | 0.4 | 31.4 | 4.7 |
| 4 0 1 | 1.3882 | 67.41 | 2 | 137.4 | 0.2 | 31.3 | 2.3 |
| 0 0 15 | 1.3881 | 67.41 | 2 | 139.5 | 0.2 | 38.9 | 3.6 |
| 2 2 2 | 1.3844 | 67.62 | 4 | 102.2 | 0.2 | 37.7 | 6.7 |
| 4 0 −4 | 1.3823 | 67.73 | 2 | 96.2 | 0.1 | 35.4 | 3.0 |
| 0 2 8 | 1.3783 | 67.96 | 4 | 246.3 | 1.4 | 21.7 | 2.2 |
| 3 1 7 | 1.3780 | 67.97 | 4 | 240.5 | 1.3 | 19.7 | 1.8 |
| 3 1 −9 | 1.3762 | 68.08 | 4 | 234.7 | 1.2 | 19.4 | 1.8 |
| 1 1 13 | 1.3659 | 68.66 | 4 | 173.7 | 0.7 | 32.2 | 4.8 |
| 2 2 3 | 1.3655 | 68.68 | 4 | 244.8 | 1.3 | 34.9 | 5.7 |
| 2 0 −14 | 1.3640 | 68.77 | 2 | 171.3 | 0.3 | 30.7 | 2.2 |
| 4 0 −5 | 1.3633 | 68.81 | 2 | 230.7 | 0.6 | 28.8 | 1.9 |
| 2 2 −5 | 1.3495 | 69.61 | 4 | 239.7 | 1.2 | 73.6 | 24.7 |
| 4 0 3 | 1.3491 | 69.64 | 2 | 254.6 | 0.7 | 78.8 | 14.1 |

### Limits

As a test, six supercells were drawn from the harmonic phonons' own distribution of displacements, with zero-point motion. This is the rms force that the harmonic constants miss in them, as a share of the whole, at the first of 100, 300 and 600 K where it passes 40%. The test's supercell is smaller than the phonons', and has harmonic constants of its own. A large share need not shift an element's mean frequency much.

| T (K) | All atoms of S175 | O | Na | Ag | In | Hg |
| --- | --- | --- | --- | --- | --- | --- |
| 300 | 31% | 23% | 28% | 53% | 23% | 54% |
| 600 | 62% | 32% | 37% | 87% | 31% | 81% |

Texture, absorption, anomalous scattering and diffuse scattering are left out. Neutrons are strongly absorbed by natural Hg and In, and that absorption is left out. In S175 62% of the rms force at 600 K isn't harmonic, so its values at that temperature and above are rough. For Hg in S175 54% of the rms force isn't harmonic at 300 K, so that element's motion is rough from there. No separate long-range electric term is added to the phonons, so the splitting of longitudinal from transverse optical modes is missing at Γ and rough near it.

## Local structure and the atoms' vibrations of polymorph S175

The phonons here are calculated in the learned interatomic potential that was used for the structure search.

Total scattering and X-ray absorption fine structure see distances between atoms, blurred by vibration. Neighbours tend to move together, so the blur is less than their separate motions would give. For two atoms joined by the unit vector d, the mean square relative displacement is σ² = d·U₁·d + d·U₂·d − 2⟨(d·u₁)(d·u₂)⟩, where U is an atom's own mean square displacement and the last term is summed over all the phonons with their phases.

### Polymorph S175

The phonons are the learned potential's, from a supercell of 2688 atoms and a mesh of 20×12×4 wave vectors. Distances are those of its static structure, with no thermal expansion.

#### Near contacts

Each row is a set of contacts that symmetry makes equal, in the first shell of its two elements. Two elements are listed if their shortest distance is within 1.25 times the larger of their nearest-neighbour distances. A shell ends at the widest gap in their distances that begins within 1.35 times the shortest. σ² is in Å². The last column is the share of the two atoms' separate motion at 300 K that their moving together removes.

| Pair | Length (Å) | In the primitive cell | σ² at 20 K | σ² at 100 K | σ² at 200 K | σ² at 300 K | σ² at 450 K | σ² at 600 K | Correlation |
| --- | --- | --- | --- | --- | --- | --- | --- | --- | --- |
| Na–O | 2.357 | 1 | 0.0059 | 0.0063 | 0.0082 | 0.0108 | 0.0151 | 0.0196 | 33% |
| Na–O | 2.358 | 2 | 0.0059 | 0.0063 | 0.0082 | 0.0108 | 0.0151 | 0.0196 | 33% |
| Na–O | 2.361 | 2 | 0.0062 | 0.0069 | 0.0093 | 0.0124 | 0.0174 | 0.0227 | 34% |
| Na–O | 2.361 | 1 | 0.0062 | 0.0069 | 0.0092 | 0.0123 | 0.0173 | 0.0226 | 33% |
| Na–O | 2.361 | 2 | 0.0059 | 0.0064 | 0.0083 | 0.0109 | 0.0153 | 0.0198 | 32% |
| Na–O | 2.363 | 1 | 0.0059 | 0.0064 | 0.0084 | 0.0110 | 0.0154 | 0.0200 | 32% |
| Na–O | 2.365 | 2 | 0.0063 | 0.0070 | 0.0094 | 0.0126 | 0.0177 | 0.0231 | 33% |
| Na–O | 2.365 | 1 | 0.0063 | 0.0070 | 0.0094 | 0.0126 | 0.0178 | 0.0232 | 33% |
| Na–O | 2.480 | 2 | 0.0063 | 0.0070 | 0.0096 | 0.0128 | 0.0181 | 0.0236 | 20% |
| Na–O | 2.480 | 1 | 0.0063 | 0.0070 | 0.0095 | 0.0127 | 0.0180 | 0.0234 | 20% |
| Na–O | 2.481 | 2 | 0.0063 | 0.0070 | 0.0095 | 0.0127 | 0.0180 | 0.0235 | 20% |
| Na–O | 2.483 | 1 | 0.0063 | 0.0071 | 0.0096 | 0.0129 | 0.0182 | 0.0238 | 19% |
| Ag–O | 2.190 | 1 | 0.0029 | 0.0031 | 0.0039 | 0.0048 | 0.0065 | 0.0084 | 67% |
| In–O | 2.131 | 2 | 0.0027 | 0.0028 | 0.0031 | 0.0037 | 0.0048 | 0.0060 | 66% |
| In–O | 2.132 | 1 | 0.0027 | 0.0028 | 0.0031 | 0.0037 | 0.0048 | 0.0060 | 66% |
| In–O | 2.143 | 1 | 0.0028 | 0.0029 | 0.0032 | 0.0039 | 0.0051 | 0.0065 | 65% |
| In–O | 2.144 | 2 | 0.0028 | 0.0029 | 0.0033 | 0.0039 | 0.0051 | 0.0065 | 65% |
| In–O | 2.162 | 2 | 0.0029 | 0.0030 | 0.0034 | 0.0041 | 0.0054 | 0.0069 | 60% |
| In–O | 2.162 | 1 | 0.0029 | 0.0030 | 0.0034 | 0.0041 | 0.0055 | 0.0069 | 60% |
| In–O | 2.163 | 1 | 0.0029 | 0.0030 | 0.0034 | 0.0041 | 0.0055 | 0.0069 | 60% |
| In–O | 2.163 | 2 | 0.0029 | 0.0030 | 0.0034 | 0.0041 | 0.0055 | 0.0069 | 60% |
| In–O | 2.203 | 1 | 0.0031 | 0.0033 | 0.0039 | 0.0049 | 0.0066 | 0.0085 | 55% |
| In–O | 2.206 | 2 | 0.0032 | 0.0033 | 0.0040 | 0.0050 | 0.0067 | 0.0086 | 55% |
| In–O | 2.210 | 2 | 0.0032 | 0.0034 | 0.0040 | 0.0050 | 0.0068 | 0.0087 | 54% |
| In–O | 2.210 | 2 | 0.0032 | 0.0033 | 0.0040 | 0.0050 | 0.0068 | 0.0086 | 54% |
| In–O | 2.211 | 1 | 0.0032 | 0.0034 | 0.0040 | 0.0050 | 0.0068 | 0.0087 | 53% |
| In–O | 2.211 | 2 | 0.0032 | 0.0034 | 0.0040 | 0.0050 | 0.0068 | 0.0087 | 54% |
| In–O | 2.211 | 1 | 0.0032 | 0.0034 | 0.0040 | 0.0050 | 0.0068 | 0.0087 | 53% |
| In–O | 2.213 | 1 | 0.0032 | 0.0034 | 0.0041 | 0.0051 | 0.0070 | 0.0090 | 53% |
| Hg–O | 2.278 | 1 | 0.0032 | 0.0041 | 0.0058 | 0.0077 | 0.0109 | 0.0143 | 60% |
| Ag–Hg | 2.845 | 2 | 0.0026 | 0.0052 | 0.0097 | 0.0142 | 0.0212 | 0.0282 | 71% |
| Ag–Hg | 2.848 | 1 | 0.0026 | 0.0051 | 0.0094 | 0.0139 | 0.0206 | 0.0274 | 74% |
| Ag–Hg | 2.856 | 1 | 0.0025 | 0.0047 | 0.0086 | 0.0126 | 0.0187 | 0.0249 | 79% |
| Ag–Hg | 2.890 | 2 | 0.0027 | 0.0054 | 0.0100 | 0.0147 | 0.0219 | 0.0292 | 71% |
| Ag–Hg | 2.981 | 2 | 0.0032 | 0.0072 | 0.0136 | 0.0201 | 0.0300 | 0.0399 | 59% |
| Ag–Hg | 2.987 | 1 | 0.0032 | 0.0073 | 0.0138 | 0.0205 | 0.0305 | 0.0406 | 57% |
| Ag–Hg | 3.120 | 2 | 0.0052 | 0.0153 | 0.0297 | 0.0444 | 0.0664 | 0.0885 | 42% |
| Ag–Hg | 3.142 | 2 | 0.0055 | 0.0169 | 0.0329 | 0.0492 | 0.0736 | 0.0980 | 44% |
| Ag–Hg | 3.270 | 2 | 0.0073 | 0.0258 | 0.0507 | 0.0758 | 0.1136 | 0.1514 | 14% |
| Ag–Hg | 3.291 | 2 | 0.0069 | 0.0233 | 0.0457 | 0.0683 | 0.1023 | 0.1363 | 11% |

Where a shell is narrow, a measurement sees its thermal σ² and the static variance of its lengths added together. By kind, and split at any gap of over 0.2 Å, these are:

| Pair | Contacts in the primitive cell | Mean length (Å) | Static variance (Å²) | Thermal σ² at 20 K (Å²) | At 300 K | Range of lengths (Å) | Range of σ² at 300 K |
| --- | --- | --- | --- | --- | --- | --- | --- |
| Na–O | 18 | 2.401 | 0.0032 | 0.0061 | 0.0120 | 2.357 to 2.483 | 0.0108 to 0.0129 |
| Ag–O | 1 | 2.190 | 0.0000 | 0.0029 | 0.0048 | 2.190 to 2.190 | 0.0048 to 0.0048 |
| In–O | 24 | 2.180 | 0.0010 | 0.0030 | 0.0045 | 2.131 to 2.213 | 0.0037 to 0.0051 |
| Hg–O | 1 | 2.278 | 0.0000 | 0.0032 | 0.0077 | 2.278 to 2.278 | 0.0077 to 0.0077 |
| Ag–Hg | 17 | 3.045 | 0.0274 | 0.0044 | 0.0365 | 2.845 to 3.291 | 0.0126 to 0.0758 |

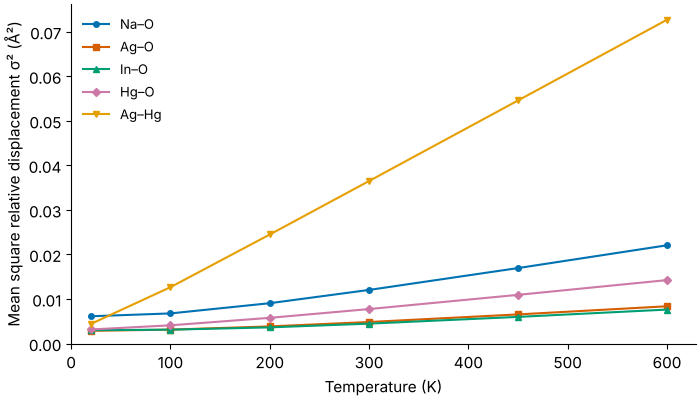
The mean σ² of each kind of near contact in S175. A stiff bond has a small value that rises slowly.

#### Pair distribution

Every pair within 13.5 Å adds a Gaussian of variance σ² at its distance. With ρᵢⱼ(r) the pairs of two elements per Å and per atom, each counted from both of its atoms, ρ the atoms per Å³ and w an element's weight, G(r) = Σ wᵢ·wⱼ·ρᵢⱼ(r)/(⟨w⟩²·r) − 4πr·ρ. Here ρ = 1/15.355. For X-rays w is taken as the atomic number, and for neutrons it is the natural element's scattering length in pymatgen's table. At 300 K, in 1/Å²:

| r (Å) | X-rays | neutrons |
| --- | --- | --- |
| 1.20 | −0.98 | −0.98 |
| 1.30 | −1.06 | −1.06 |
| 1.40 | −1.15 | −1.15 |
| 1.50 | −1.23 | −1.23 |
| 1.60 | −1.31 | −1.31 |
| 1.70 | −1.39 | −1.39 |
| 1.80 | −1.47 | −1.47 |
| 1.90 | −1.55 | −1.55 |
| 2.00 | −1.55 | −1.49 |
| 2.10 | −0.63 | 0.24 |
| 2.20 | −0.04 | 1.63 |
| 2.30 | −1.22 | 0.04 |
| 2.40 | −1.74 | −0.74 |
| 2.50 | −1.85 | −1.28 |
| 2.60 | −1.52 | −1.55 |
| 2.70 | −0.10 | −1.00 |
| 2.80 | 2.14 | 0.45 |
| 2.90 | 3.51 | 2.20 |
| 3.00 | 3.74 | 2.87 |
| 3.10 | 4.88 | 3.70 |
| 3.20 | 7.90 | 5.21 |
| 3.30 | 3.61 | 2.56 |
| 3.40 | 0.47 | −0.25 |
| 3.50 | −1.08 | −1.44 |
| 3.60 | −1.66 | −1.62 |
| 3.70 | −1.45 | −1.38 |
| 3.80 | −0.80 | −0.43 |
| 3.90 | −0.71 | 0.14 |
| 4.00 | −1.40 | −0.71 |
| 4.10 | −1.58 | −1.38 |
| 4.20 | −1.33 | −1.40 |
| 4.30 | −1.10 | −0.81 |
| 4.40 | −1.09 | −0.70 |
| 4.50 | −1.27 | −1.31 |
| 4.60 | −1.62 | −1.78 |
| 4.70 | −2.01 | −2.00 |
| 4.80 | −1.96 | −1.61 |
| 4.90 | −1.08 | −0.33 |
| 5.00 | 0.45 | 1.61 |
| 5.10 | 0.98 | 1.46 |
| 5.20 | 1.37 | 0.76 |
| 5.30 | 2.35 | 1.63 |
| 5.40 | 3.10 | 2.83 |
| 5.50 | 4.39 | 3.16 |
| 5.60 | 3.87 | 2.26 |
| 5.70 | 1.93 | 0.93 |
| 5.80 | 0.80 | −0.03 |
| 5.90 | −0.25 | −1.13 |
| 6.00 | −0.85 | −1.93 |
| 6.10 | −1.11 | −2.25 |
| 6.20 | −1.29 | −2.20 |
| 6.30 | −0.88 | −1.45 |
| 6.40 | 0.36 | −0.33 |
| 6.50 | −0.19 | −0.17 |
| 6.60 | −0.31 | 0.21 |
| 6.70 | 0.13 | 1.43 |
| 6.80 | 0.28 | 1.73 |
| 6.90 | −0.12 | 0.58 |
| 7.00 | −0.26 | 0.09 |
| 7.10 | −0.31 | −0.32 |
| 7.20 | −0.05 | −0.46 |
| 7.30 | 0.39 | 0.08 |
| 7.40 | 0.13 | 0.24 |
| 7.50 | −0.27 | −0.19 |
| 7.60 | −0.46 | −0.81 |
| 7.70 | −0.49 | −0.93 |
| 7.80 | −0.66 | −1.14 |
| 7.90 | −0.84 | −1.34 |
| 8.00 | −0.54 | −0.70 |

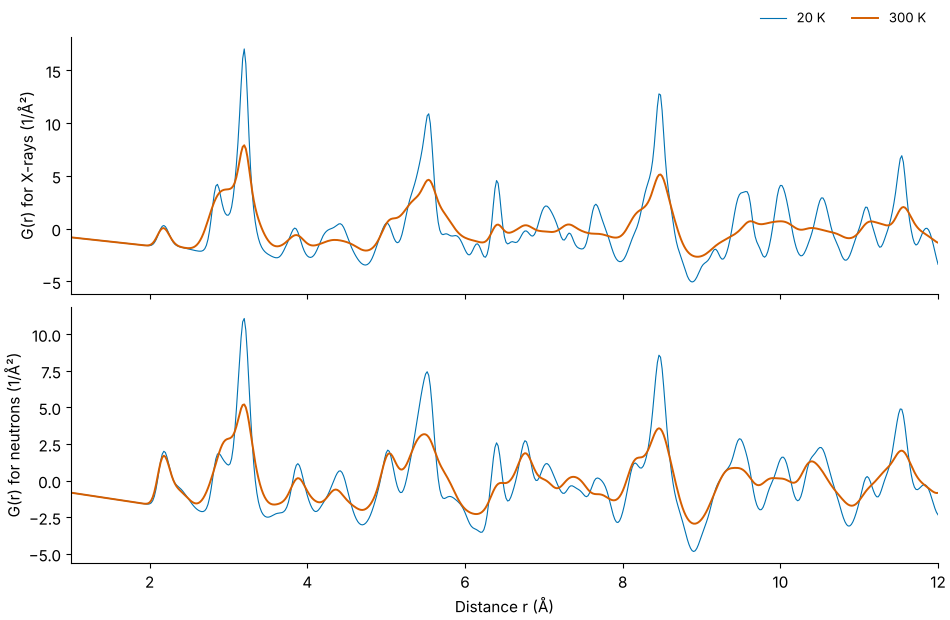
The reduced pair distribution function of S175 at 20 and 300 K, weighted for X-rays and for neutrons. The peaks' widths come from harmonic vibration alone, with no instrument's blur.

#### Kinetic energies and isotopes

An atom's kinetic energy K is half of its share of every mode's energy, and its mean force constant is its mass times its mean square angular frequency. K exceeds the classical 3kT/2 by an amount that, when hot, goes as the force constant over the mass, so among one element's sites the stiffest draws the heavy isotopes most. Modes too soft to count elsewhere are given their classical energy here. For a nominal isotope one unit heavier than the element's mean mass m, whether or not it has one, ln β = (K/kT − 3/2)/(m + 1), to first order in the mass. For the first site below at 300 K that is (51.697/25.852 − 1.5)/(16.00 + 1) = 29.40×10⁻³. Between two phases at equilibrium the difference of their 1000 ln β is the vibrational part of the fractionation, per thousand. In the heaviest elements the nucleus's size matters more.

| Element | Atoms | Nearest neighbour (Å) | K at 20 K (meV) | K at 300 K | K at 600 K | Force constant (N/m) | 1000 ln β at 300 K | At 600 K |
| --- | --- | --- | --- | --- | --- | --- | --- | --- |
| O | 1 | 2.162 | 39.271 | 51.697 | 84.385 | 177 | 29.40 | 7.77 |
| O | 1 | 2.206 | 37.849 | 50.808 | 83.893 | 164 | 27.37 | 7.21 |
| O | 1 | 2.211 | 37.193 | 50.418 | 83.676 | 158 | 26.49 | 6.96 |
| O | 1 | 2.131 | 42.264 | 53.596 | 85.446 | 205 | 33.72 | 8.98 |
| O | 1 | 2.162 | 39.248 | 51.683 | 84.377 | 177 | 29.36 | 7.76 |
| O | 1 | 2.203 | 37.729 | 50.746 | 83.860 | 163 | 27.23 | 7.17 |
| O | 1 | 2.210 | 37.171 | 50.406 | 83.669 | 158 | 26.46 | 6.96 |
| O | 1 | 2.143 | 40.294 | 52.317 | 84.728 | 186 | 30.81 | 8.16 |
| Na | 1 | 2.358 | 19.770 | 42.251 | 79.323 | 65 | 5.60 | 1.42 |
| Na | 1 | 2.361 | 17.943 | 41.646 | 79.010 | 53 | 4.63 | 1.17 |
| Na | 1 | 2.357 | 19.781 | 42.255 | 79.325 | 65 | 5.61 | 1.43 |
| Na | 1 | 2.361 | 18.018 | 41.669 | 79.022 | 54 | 4.66 | 1.18 |
| Ag | 1 | 2.781 | 8.637 | 39.514 | 77.926 | 63 | 0.26 | 0.07 |
| Ag | 1 | 2.190 | 8.196 | 39.579 | 77.962 | 70 | 0.28 | 0.07 |
| Ag | 1 | 2.813 | 8.835 | 39.547 | 77.942 | 66 | 0.27 | 0.07 |
| Ag | 1 | 2.837 | 7.335 | 39.311 | 77.824 | 46 | 0.19 | 0.05 |
| In | 1 | 2.132 | 16.959 | 41.873 | 79.149 | 293 | 1.03 | 0.27 |
| In | 1 | 2.162 | 16.872 | 41.818 | 79.120 | 288 | 1.02 | 0.26 |
| In | 1 | 2.131 | 16.959 | 41.881 | 79.154 | 294 | 1.04 | 0.27 |
| In | 1 | 2.163 | 16.869 | 41.817 | 79.119 | 287 | 1.02 | 0.26 |
| Hg | 1 | 2.981 | 4.952 | 38.989 | 77.662 | 34 | 0.04 | 0.01 |
| Hg | 1 | 2.278 | 6.185 | 39.189 | 77.763 | 66 | 0.08 | 0.02 |
| Hg | 1 | 2.987 | 4.874 | 38.982 | 77.658 | 32 | 0.04 | 0.01 |
| Hg | 1 | 2.856 | 5.642 | 39.076 | 77.705 | 48 | 0.06 | 0.01 |

### Limits

As a test, six supercells were drawn from the harmonic phonons' own distribution of displacements, with zero-point motion. This is the rms force that the harmonic constants miss in them, as a share of the whole, at the first of 100, 300 and 600 K where it passes 40%. The test's supercell is smaller than the phonons', and has harmonic constants of its own. A large share need not shift an element's mean frequency much.

| T (K) | All atoms of S175 | O | Na | Ag | In | Hg |
| --- | --- | --- | --- | --- | --- | --- |
| 300 | 31% | 23% | 28% | 53% | 23% | 54% |
| 600 | 62% | 32% | 37% | 87% | 31% | 81% |

The motion is harmonic, so the peaks are symmetric. These values have no error bar of their own. In S175 62% of the rms force at 600 K isn't harmonic, so its values at that temperature and above are rough. For Hg in S175 54% of the rms force isn't harmonic at 300 K, so that element's motion is rough from there. No separate long-range electric term is added to the phonons, so the splitting of longitudinal from transverse optical modes is missing at Γ and rough near it. Neutrons are strongly absorbed by natural Hg and In, and that absorption is left out.

## Optical properties of NaInAgHgO2 in polymorph S175

It is one ordered structure, in space group Pm.

#### Set-up

The cell has 24 atoms, and these vectors in Å, which fix the axes x, y and z and all fractional coordinates: a₁ = (3.2278, 0.0002, 0.0013); a₂ = (-0.0002, 5.5882, 0.0029); a₃ = (-0.0114, -1.8926, 20.6859). The ground state is that of r²SCAN+rVV10 in VASP, at 600 eV on a 10×6×2 mesh, with 284 valence electrons.

```
       N       E                     dE             d eps       ncg     rms          rms(c)
DAV:   1    -0.449324727480E+03   -0.44932E+03   -0.81753E+00 39064   0.533E+01    0.102E+01
DAV:   2    -0.447369539302E+03    0.19552E+01   -0.40160E+01 39680   0.575E+01    0.123E+01
DAV:   3    -0.446565641203E+03    0.80390E+00   -0.28555E+00 41456   0.179E+01    0.486E+00
DAV:   4    -0.446486982945E+03    0.78658E-01   -0.56673E-01 40576   0.801E+00    0.325E+00
DAV:   5    -0.446454349083E+03    0.32634E-01   -0.21072E-01 41960   0.467E+00    0.218E+00
DAV:   6    -0.446449620151E+03    0.47289E-02   -0.83204E-02 39112   0.357E+00    0.863E-01
DAV:   7    -0.446442979539E+03    0.66406E-02   -0.37960E-02 41264   0.254E+00    0.356E-01
DAV:   8    -0.446444905797E+03   -0.19263E-02   -0.28832E-02 41192   0.116E+00    0.359E-01
DAV:   9    -0.446445076881E+03   -0.17108E-03   -0.35313E-03 41664   0.574E-01    0.318E-01
DAV:  10    -0.446444755831E+03    0.32105E-03   -0.10163E-03 36168   0.542E-01    0.135E-01
DAV:  11    -0.446444825821E+03   -0.69990E-04   -0.79113E-04 39304   0.268E-01    0.662E-02
DAV:  12    -0.446444828826E+03   -0.30052E-05   -0.26712E-04 29728   0.153E-01    0.552E-02
DAV:  13    -0.446444804363E+03    0.24463E-04   -0.31699E-05 21536   0.873E-02    0.519E-02
DAV:  14    -0.446444747787E+03    0.56576E-04   -0.37636E-05 21024   0.854E-02    0.266E-02
DAV:  15    -0.446444737594E+03    0.10193E-04   -0.30432E-05 18840   0.726E-02    0.184E-02
DAV:  16    -0.446444748662E+03   -0.11068E-04   -0.70972E-06 14384   0.627E-02    0.161E-02
DAV:  17    -0.446444740808E+03    0.78545E-05   -0.64340E-06 14696   0.485E-02    0.713E-03
DAV:  18    -0.446444734949E+03    0.58584E-05   -0.47521E-06 14200   0.460E-02
   1 F= -.44644473E+03 E0= -.44643903E+03  d E =-.114108E-01
```

Its density was then held while many empty bands were found on other meshes. ε₂ is the sum of the squared dipoles of all the vertical transitions at each energy, broadened by Gaussians of 0.2 eV, and ε₁ follows from it by the Kramers–Kronig relation. This treats electrons and holes as independent, so it has no excitons, no local fields and no transitions that need a phonon. These are the optical run's main settings.

```
ENCUT = 600
NBANDS = 259
ISMEAR = 0
SIGMA = 0.2
METAGGA = R2SCAN
LUSE_VDW = True
BPARAM = 11.95
CPARAM = 0.0093
ICHARG = 11
LOPTICS = True
OMEGAMAX = 120
NEDOS = 12001
CSHIFT = 0.01
```

#### Convergence

Bands cross the Fermi level, so there is no gap, and the free electrons screen light with a plasma energy ωp, which their velocities at the Fermi level set. The run has no spin. Magnetic order or a larger cell, which it doesn't allow, could open a gap. A run is complete up to its top band's lowest level, measured from the Fermi level, and VASP rounds the number of bands up to suit its processors.

On the 7×4×2 mesh VASP gives this tensor of ωp², in eV²:

```
 plasma frequency squared (from intraband transitions)
      14.006       0.016       0.006
       0.016       1.576       0.001
       0.006       0.001       0.001
```

On the 8×5×2 mesh VASP gives this tensor of ωp², in eV²:

```
 plasma frequency squared (from intraband transitions)
      11.897      -0.018       0.005
      -0.018       8.277       0.005
       0.005       0.005       0.004
```

On the 9×5×2 mesh VASP gives this tensor of ωp², in eV²:

```
 plasma frequency squared (from intraband transitions)
      12.756      -0.014       0.005
      -0.014      14.859       0.007
       0.005       0.007       0.003
```

| Mesh | Distinct points | Bands | Complete to (eV) | ωp² along x (eV²) | Along y | Along z |
| --- | --- | --- | --- | --- | --- | --- |
| 7×4×2 | 30 | 272 | 25.29 | 14.01 | 1.58 | 0.00 |
| 8×5×2 | 42 | 272 | 25.28 | 11.90 | 8.28 | 0.00 |
| 9×5×2 | 46 | 272 | 25.29 | 12.76 | 14.86 | 0.00 |

A metal's sums are rough, so the meshes are averaged. The free electrons add −ωp² / (ω (ω + iγ)) to the tensor, with an assumed damping γ of 0.1 eV. VASP's mean ωp² is 7.042 eV², whose root is 2.65 eV. That is rough, and its filling is smeared by 0.2 eV. The calculation of the carriers, which interpolates the bands to a far denser mesh, gave principal plasma energies of 0.049, 2.796 and 3.330 eV. Those are used from here on, along their own axes: 0.049 eV along (0.00, 0.00, 1.00), 2.796 eV along (0.00, 1.00, 0.00) and 3.330 eV along (1.00, 0.00, 0.00).

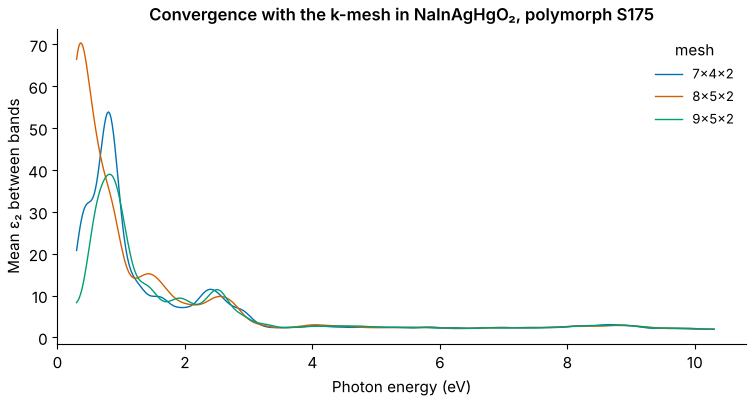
The mean ε₂ of transitions between bands on each k-mesh, as calculated, with no shift and no further smoothing.

#### The spectrum

 These are rows of VASP's imaginary part, every 0.1 eV and then every 0.5, on the 9×5×2 mesh, which has only the transitions between bands.

```
  frequency dependent IMAGINARY DIELECTRIC FUNCTION (independent particle, no local field effects) density-density
     E(ev)      X         Y         Z
    0.100000    5.890583   10.431199    0.074922
    0.200000    8.775389   13.937563    0.138612
    0.300000   10.869089   13.736679    0.262002
    0.400000   19.602145   17.583263    0.565580
    0.500000   37.129009   27.016556    1.031026
    0.600000   51.981312   39.433406    1.432914
    0.700000   53.102470   54.868630    1.705937
    0.800000   46.591523   68.032572    2.172291
    0.900000   42.624010   66.661441    3.000217
    1.000000   39.542960   50.576379    3.852760
    1.100000   31.705353   32.983574    4.534708
    1.200000   21.210616   22.791157    5.487629
    1.300000   14.157371   19.373423    7.031952
    1.400000   11.013645   17.901783    8.644846
    1.500000    8.551201   14.897846    9.855019
    1.600000    6.162564   10.445288   11.318682
    1.700000    5.348830    6.813149   13.412132
    1.800000    6.264140    5.472821   14.981900
    1.900000    7.293495    5.581189   15.239324
    2.000000    7.279957    5.391392   14.529911
    2.100000    6.731100    4.367659   13.619514
    2.200000    6.343622    3.391451   13.998456
    2.300000    5.946290    3.267696   17.058924
    2.400000    5.473813    3.961395   21.832670
    2.500000    5.021006    4.710664   24.512833
    2.600000    4.319596    4.632803   22.368592
    2.700000    3.478395    3.781630   17.440378
    2.800000    2.968448    2.977396   13.417672
    2.900000    2.744730    2.601553   10.848684
    3.000000    2.501813    2.417696    8.511001
    3.100000    2.240039    2.267727    6.603161
    3.200000    2.031068    2.184537    5.712235
    3.300000    1.821285    2.089799    5.234766
    3.400000    1.651276    1.955798    4.481966
    3.500000    1.631491    1.912128    3.668404
    3.600000    1.764792    1.970617    3.222005
    3.700000    1.975867    2.027181    3.121396
    3.800000    2.184993    2.080366    3.148603
    3.900000    2.314938    2.193961    3.194997
    4.000000    2.317484    2.373093    3.234183
    4.100000    2.240458    2.558350    3.233586
    4.200000    2.190032    2.666496    3.207818
    4.300000    2.218754    2.685605    3.196820
    4.400000    2.311315    2.684065    3.156236
    4.500000    2.448340    2.694863    3.031924
    4.600000    2.618351    2.719165    2.843573
    4.700000    2.753483    2.745234    2.645818
    4.800000    2.766641    2.738540    2.468810
    4.900000    2.648579    2.697643    2.330937
    5.000000    2.465639    2.651102    2.295462
    5.100000    2.301555    2.597756    2.408653
    5.200000    2.194015    2.503194    2.591103
    5.300000    2.119087    2.353316    2.701074
    5.400000    2.052972    2.184344    2.706159
    5.500000    2.029152    2.044143    2.689865
    5.600000    2.117112    1.955443    2.708066
    5.700000    2.314488    1.919542    2.748715
    5.800000    2.483357    1.919400    2.755851
    5.900000    2.478326    1.961575    2.680739
    6.000000    2.305679    2.080350    2.549496
    6.100000    2.119721    2.218907    2.428329
    6.200000    2.064963    2.242343    2.344812
    6.300000    2.127269    2.143110    2.276727
    6.400000    2.184350    2.049473    2.219546
    6.500000    2.191015    2.054931    2.210639
    6.600000    2.227792    2.162384    2.248736
    6.700000    2.328921    2.279215    2.270003
    6.800000    2.405461    2.302132    2.232172
    6.900000    2.386259    2.265838    2.165936
    7.000000    2.309119    2.269497    2.150350
    7.100000    2.268517    2.315212    2.223164
    7.200000    2.305810    2.332782    2.306828
    7.300000    2.367635    2.293236    2.294146
    7.400000    2.411924    2.255409    2.194369
    7.500000    2.465677    2.306247    2.103349
    7.600000    2.538041    2.439585    2.065670
    7.700000    2.611255    2.565638    2.055818
    7.800000    2.688864    2.656013    2.051042
    7.900000    2.761454    2.742464    2.056755
    8.000000    2.805973    2.815070    2.084116
    8.100000    2.850611    2.869750    2.147854
    8.200000    2.945036    2.935165    2.251184
    8.300000    3.050876    2.998053    2.348753
    8.400000    3.094807    3.054286    2.387231
    8.500000    3.099446    3.141811    2.362667
    8.600000    3.115044    3.228491    2.301146
    8.700000    3.138539    3.254544    2.236891
    8.800000    3.144772    3.249192    2.201948
    8.900000    3.099910    3.242528    2.195733
    9.000000    2.995317    3.165783    2.186018
    9.100000    2.859463    2.950173    2.147627
    9.200000    2.689708    2.643194    2.107093
    9.300000    2.486201    2.372523    2.130243
    9.400000    2.319811    2.235934    2.212527
    9.500000    2.242242    2.216296    2.243244
    9.600000    2.226817    2.228713    2.160214
    9.700000    2.207903    2.207707    2.053983
    9.800000    2.126656    2.128143    2.036859
    9.900000    1.999369    2.034163    2.091721
   10.000000    1.916405    1.999790    2.122809
   10.100000    1.919835    2.015828    2.086048
   10.200000    1.947709    2.000532    2.007802
   10.300000    1.944903    1.932164    1.951674
   10.500000    2.011272    1.883733    2.135748
   11.000000    1.735239    1.898718    2.132143
   11.500000    1.483999    1.470481    1.865313
   12.000000    1.575327    1.494493    1.972696
   12.500000    1.524149    1.744806    2.166333
   13.000000    2.014991    1.873098    1.712517
   13.500000    1.903741    2.050542    1.687553
   14.000000    2.079181    2.174682    1.761756
   14.500000    2.209503    2.062091    2.640633
   15.000000    1.796437    1.800688    2.088783
   15.500000    1.392456    1.424404    1.266433
   16.000000    1.213284    1.224264    1.086705
   16.500000    1.043098    0.973539    0.981486
   17.000000    0.874706    0.890578    0.971720
   17.500000    0.808471    0.829256    0.932167
   18.000000    0.856598    0.860382    0.960553
   18.500000    0.993990    1.027259    0.998718
   19.000000    1.024055    1.074680    1.026847
   19.500000    0.972548    0.959674    1.010832
   20.000000    0.937848    0.944739    1.033425
   20.500000    1.015473    0.986002    1.025151
   21.000000    0.971596    0.919597    0.964026
   21.500000    0.876376    0.853700    0.922395
   22.000000    0.851952    0.868545    0.818335
   22.500000    0.878530    0.878567    0.769189
   23.000000    0.839256    0.841498    0.911450
   23.500000    0.715184    0.738582    0.769428
   24.000000    0.694023    0.670470    0.734186
   24.500000    0.645202    0.657323    0.674703
   25.000000    0.609898    0.606573    0.670468
```

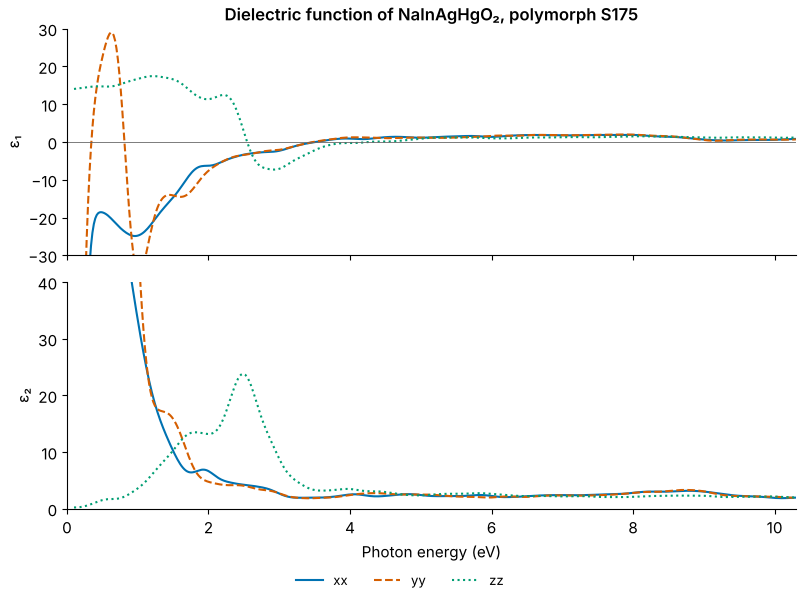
The real (top) and imaginary (bottom) diagonal parts of the dielectric tensor from independent transitions in r²SCAN+rVV10, with the free electrons' term. It is drawn from 0.1 eV, with the scales cut.

The table gives the tensor that results, in the axes above, each value as a mean over 0.02 eV. The complex index is n + ik = √ε, the absorption coefficient is α = 4πk/λ, and the reflectance face on is |(√ε − 1)/(√ε + 1)|². In the table n, k and α are those of the mean of the tensor's diagonal, and R is the mean over its three principal polarisations.

| Energy (eV) | ε₁ xx | ε₁ yy | ε₁ zz | ε₂ xx | ε₂ yy | ε₂ zz | n | k | α (1/µm) | R (%) |
| --- | --- | --- | --- | --- | --- | --- | --- | --- | --- | --- |
| 0.2 | -130.11 | -90.79 | 14.29 | 156.64 | 97.03 | 0.32 | 4.487 | 9.434 | 19.12 | 69.9 |
| 0.3 | -39.47 | -15.52 | 14.56 | 104.17 | 53.75 | 0.62 | 4.531 | 5.832 | 17.73 | 62.6 |
| 0.4 | -20.26 | 11.53 | 14.73 | 90.84 | 47.70 | 1.08 | 4.929 | 4.721 | 19.14 | 58.6 |
| 0.5 | -18.64 | 22.41 | 14.71 | 78.88 | 48.53 | 1.52 | 4.979 | 4.316 | 21.87 | 57.9 |
| 0.6 | -19.82 | 28.57 | 14.67 | 68.01 | 55.20 | 1.70 | 5.009 | 4.157 | 25.28 | 58.2 |
| 0.7 | -21.77 | 24.75 | 14.97 | 58.42 | 70.10 | 1.75 | 4.991 | 4.350 | 30.87 | 59.5 |
| 0.8 | -23.52 | 3.58 | 15.59 | 49.57 | 80.60 | 2.06 | 4.618 | 4.772 | 38.70 | 61.2 |
| 0.9 | -24.68 | -22.72 | 16.19 | 41.25 | 71.30 | 2.74 | 3.835 | 5.011 | 45.71 | 62.8 |
| 1.0 | -24.80 | -34.87 | 16.69 | 33.36 | 48.22 | 3.59 | 2.956 | 4.803 | 48.68 | 64.3 |
| 1.1 | -23.67 | -31.21 | 17.17 | 26.30 | 28.73 | 4.65 | 2.341 | 4.248 | 47.37 | 65.1 |
| 1.2 | -21.53 | -22.55 | 17.43 | 20.54 | 19.66 | 6.02 | 2.109 | 3.652 | 44.41 | 64.6 |
| 1.3 | -19.06 | -16.48 | 17.32 | 16.27 | 17.41 | 7.46 | 2.112 | 3.246 | 42.77 | 63.2 |
| 1.4 | -16.82 | -14.20 | 17.01 | 13.02 | 17.00 | 8.82 | 2.132 | 3.036 | 43.08 | 62.5 |
| 1.5 | -14.71 | -14.15 | 16.58 | 10.22 | 15.87 | 10.28 | 2.086 | 2.906 | 44.18 | 62.9 |
| 1.6 | -12.28 | -14.53 | 15.70 | 7.90 | 13.32 | 11.86 | 1.991 | 2.769 | 44.91 | 63.7 |
| 1.7 | -9.58 | -13.93 | 14.23 | 6.58 | 9.92 | 13.06 | 1.902 | 2.591 | 44.65 | 63.5 |
| 1.8 | -7.39 | -11.99 | 12.67 | 6.49 | 6.99 | 13.49 | 1.875 | 2.398 | 43.75 | 61.8 |
| 1.9 | -6.42 | -9.57 | 11.61 | 6.88 | 5.38 | 13.37 | 1.898 | 2.250 | 43.32 | 59.8 |
| 2.0 | -6.30 | -7.62 | 11.33 | 6.64 | 4.75 | 13.19 | 1.921 | 2.134 | 43.25 | 58.4 |
| 2.1 | -5.95 | -6.24 | 11.83 | 5.77 | 4.44 | 13.65 | 1.979 | 2.010 | 42.77 | 57.3 |
| 2.2 | -5.16 | -5.16 | 12.44 | 5.04 | 4.23 | 15.59 | 2.123 | 1.951 | 43.50 | 56.0 |
| 2.3 | -4.41 | -4.31 | 11.67 | 4.66 | 4.15 | 19.01 | 2.271 | 2.042 | 47.60 | 54.6 |
| 2.4 | -3.82 | -3.74 | 8.29 | 4.41 | 4.16 | 22.50 | 2.302 | 2.249 | 54.71 | 53.6 |
| 2.5 | -3.35 | -3.43 | 2.71 | 4.23 | 4.05 | 23.79 | 2.170 | 2.463 | 62.41 | 53.2 |
| 2.6 | -3.03 | -3.16 | -2.71 | 4.08 | 3.77 | 21.79 | 1.917 | 2.577 | 67.91 | 53.1 |
| 2.7 | -2.81 | -2.78 | -5.87 | 3.89 | 3.46 | 17.94 | 1.648 | 2.557 | 69.98 | 52.6 |
| 2.8 | -2.69 | -2.43 | -6.95 | 3.65 | 3.28 | 14.37 | 1.439 | 2.468 | 70.04 | 51.9 |
| 2.9 | -2.60 | -2.24 | -7.30 | 3.24 | 3.10 | 11.51 | 1.255 | 2.371 | 69.68 | 52.0 |
| 3.0 | -2.34 | -2.08 | -7.11 | 2.67 | 2.72 | 8.83 | 1.063 | 2.230 | 67.79 | 52.2 |
| 3.1 | -1.82 | -1.70 | -6.16 | 2.20 | 2.29 | 6.64 | 0.919 | 2.018 | 63.41 | 50.2 |
| 3.2 | -1.23 | -1.20 | -5.00 | 1.98 | 2.02 | 5.30 | 0.863 | 1.794 | 58.19 | 45.0 |
| 3.3 | -0.73 | -0.73 | -4.03 | 1.94 | 1.90 | 4.41 | 0.857 | 1.602 | 53.58 | 39.0 |
| 3.4 | -0.36 | -0.31 | -3.12 | 1.94 | 1.85 | 3.71 | 0.877 | 1.425 | 49.11 | 33.4 |
| 3.5 | -0.05 | 0.07 | -2.19 | 1.95 | 1.87 | 3.30 | 0.938 | 1.266 | 44.90 | 28.0 |
| 3.6 | 0.26 | 0.36 | -1.42 | 1.97 | 1.93 | 3.19 | 1.028 | 1.150 | 41.97 | 23.5 |
| 3.7 | 0.54 | 0.62 | -0.86 | 2.04 | 1.98 | 3.24 | 1.122 | 1.077 | 40.40 | 20.4 |
| 3.8 | 0.77 | 0.89 | -0.49 | 2.17 | 2.07 | 3.34 | 1.214 | 1.041 | 40.09 | 18.8 |
| 3.9 | 0.90 | 1.10 | -0.31 | 2.36 | 2.23 | 3.47 | 1.287 | 1.044 | 41.26 | 18.6 |
| 4.0 | 0.89 | 1.21 | -0.29 | 2.52 | 2.42 | 3.48 | 1.318 | 1.065 | 43.19 | 19.2 |
| 4.1 | 0.78 | 1.23 | -0.27 | 2.53 | 2.58 | 3.32 | 1.314 | 1.070 | 44.47 | 19.5 |
| 4.2 | 0.75 | 1.20 | -0.12 | 2.38 | 2.69 | 3.14 | 1.306 | 1.048 | 44.59 | 18.9 |
| 4.3 | 0.88 | 1.14 | 0.05 | 2.22 | 2.75 | 3.08 | 1.316 | 1.019 | 44.42 | 18.0 |
| 4.4 | 1.10 | 1.06 | 0.12 | 2.19 | 2.75 | 3.06 | 1.328 | 1.003 | 44.72 | 17.6 |
| 4.5 | 1.26 | 1.01 | 0.12 | 2.26 | 2.67 | 2.95 | 1.331 | 0.987 | 45.03 | 17.3 |
| 4.6 | 1.36 | 1.02 | 0.17 | 2.38 | 2.58 | 2.76 | 1.334 | 0.965 | 44.97 | 16.9 |
| 4.7 | 1.36 | 1.08 | 0.31 | 2.50 | 2.52 | 2.57 | 1.343 | 0.943 | 44.93 | 16.3 |
| 4.8 | 1.28 | 1.13 | 0.50 | 2.57 | 2.51 | 2.44 | 1.352 | 0.928 | 45.13 | 15.7 |
| 4.9 | 1.17 | 1.15 | 0.70 | 2.54 | 2.51 | 2.37 | 1.356 | 0.912 | 45.29 | 15.1 |
| 5.0 | 1.12 | 1.16 | 0.90 | 2.42 | 2.50 | 2.36 | 1.362 | 0.892 | 45.20 | 14.6 |
| 5.1 | 1.17 | 1.14 | 1.07 | 2.29 | 2.49 | 2.42 | 1.374 | 0.873 | 45.13 | 14.1 |
| 5.2 | 1.28 | 1.10 | 1.16 | 2.23 | 2.44 | 2.53 | 1.388 | 0.863 | 45.48 | 13.9 |
| 5.3 | 1.37 | 1.09 | 1.18 | 2.23 | 2.34 | 2.61 | 1.396 | 0.857 | 46.05 | 13.8 |
| 5.4 | 1.43 | 1.12 | 1.16 | 2.24 | 2.24 | 2.63 | 1.398 | 0.847 | 46.36 | 13.6 |
| 5.5 | 1.48 | 1.20 | 1.17 | 2.23 | 2.16 | 2.63 | 1.406 | 0.833 | 46.41 | 13.3 |
| 5.6 | 1.55 | 1.28 | 1.20 | 2.25 | 2.12 | 2.65 | 1.422 | 0.823 | 46.73 | 13.1 |
| 5.7 | 1.59 | 1.33 | 1.20 | 2.33 | 2.10 | 2.70 | 1.436 | 0.829 | 47.88 | 13.3 |
| 5.8 | 1.53 | 1.37 | 1.13 | 2.42 | 2.06 | 2.74 | 1.432 | 0.840 | 49.41 | 13.5 |
| 5.9 | 1.40 | 1.46 | 1.03 | 2.40 | 1.99 | 2.72 | 1.414 | 0.837 | 50.07 | 13.4 |
| 6.0 | 1.35 | 1.60 | 0.96 | 2.25 | 1.99 | 2.63 | 1.403 | 0.816 | 49.59 | 13.0 |
| 6.1 | 1.43 | 1.69 | 0.94 | 2.10 | 2.08 | 2.52 | 1.409 | 0.793 | 49.05 | 12.6 |
| 6.2 | 1.58 | 1.68 | 0.95 | 2.05 | 2.17 | 2.43 | 1.418 | 0.780 | 49.04 | 12.4 |
| 6.3 | 1.69 | 1.64 | 0.99 | 2.08 | 2.16 | 2.33 | 1.425 | 0.768 | 49.02 | 12.2 |
| 6.4 | 1.77 | 1.68 | 1.06 | 2.13 | 2.10 | 2.25 | 1.439 | 0.751 | 48.74 | 11.9 |
| 6.5 | 1.83 | 1.78 | 1.15 | 2.20 | 2.09 | 2.24 | 1.463 | 0.744 | 49.04 | 11.8 |
| 6.6 | 1.85 | 1.86 | 1.19 | 2.28 | 2.17 | 2.26 | 1.483 | 0.754 | 50.42 | 12.1 |
| 6.7 | 1.83 | 1.87 | 1.18 | 2.34 | 2.27 | 2.26 | 1.490 | 0.768 | 52.18 | 12.4 |
| 6.8 | 1.80 | 1.84 | 1.19 | 2.38 | 2.33 | 2.22 | 1.488 | 0.776 | 53.51 | 12.5 |
| 6.9 | 1.77 | 1.79 | 1.23 | 2.40 | 2.35 | 2.18 | 1.485 | 0.779 | 54.45 | 12.5 |
| 7.0 | 1.74 | 1.76 | 1.28 | 2.40 | 2.35 | 2.18 | 1.484 | 0.778 | 55.19 | 12.5 |
| 7.1 | 1.75 | 1.76 | 1.31 | 2.37 | 2.33 | 2.21 | 1.485 | 0.775 | 55.77 | 12.4 |
| 7.2 | 1.78 | 1.79 | 1.29 | 2.37 | 2.31 | 2.23 | 1.490 | 0.774 | 56.48 | 12.4 |
| 7.3 | 1.82 | 1.82 | 1.25 | 2.40 | 2.32 | 2.22 | 1.493 | 0.775 | 57.36 | 12.5 |
| 7.4 | 1.83 | 1.85 | 1.23 | 2.44 | 2.34 | 2.16 | 1.495 | 0.774 | 58.03 | 12.5 |
| 7.5 | 1.85 | 1.89 | 1.25 | 2.48 | 2.38 | 2.10 | 1.503 | 0.772 | 58.69 | 12.5 |
| 7.6 | 1.84 | 1.91 | 1.30 | 2.54 | 2.43 | 2.06 | 1.512 | 0.775 | 59.68 | 12.5 |
| 7.7 | 1.83 | 1.93 | 1.35 | 2.57 | 2.48 | 2.05 | 1.521 | 0.779 | 60.79 | 12.6 |
| 7.8 | 1.84 | 1.96 | 1.40 | 2.60 | 2.56 | 2.05 | 1.533 | 0.784 | 62.02 | 12.8 |
| 7.9 | 1.87 | 1.97 | 1.45 | 2.68 | 2.67 | 2.06 | 1.549 | 0.797 | 63.83 | 13.1 |
| 8.0 | 1.86 | 1.94 | 1.50 | 2.80 | 2.79 | 2.10 | 1.562 | 0.821 | 66.58 | 13.6 |
| 8.1 | 1.78 | 1.85 | 1.51 | 2.93 | 2.90 | 2.16 | 1.563 | 0.853 | 70.04 | 14.3 |
| 8.2 | 1.65 | 1.74 | 1.50 | 3.01 | 2.97 | 2.22 | 1.550 | 0.882 | 73.30 | 14.8 |
| 8.3 | 1.52 | 1.64 | 1.47 | 3.02 | 2.99 | 2.25 | 1.533 | 0.898 | 75.57 | 15.0 |
| 8.4 | 1.43 | 1.61 | 1.44 | 3.01 | 3.02 | 2.28 | 1.523 | 0.909 | 77.38 | 15.2 |
| 8.5 | 1.38 | 1.55 | 1.41 | 3.02 | 3.13 | 2.30 | 1.519 | 0.927 | 79.90 | 15.6 |
| 8.6 | 1.32 | 1.41 | 1.36 | 3.08 | 3.25 | 2.32 | 1.508 | 0.956 | 83.33 | 16.2 |
| 8.7 | 1.18 | 1.19 | 1.32 | 3.15 | 3.31 | 2.32 | 1.484 | 0.986 | 86.94 | 16.8 |
| 8.8 | 1.00 | 0.96 | 1.28 | 3.17 | 3.30 | 2.31 | 1.449 | 1.010 | 90.08 | 17.3 |
| 8.9 | 0.81 | 0.72 | 1.23 | 3.12 | 3.23 | 2.30 | 1.406 | 1.026 | 92.53 | 17.7 |
| 9.0 | 0.64 | 0.51 | 1.17 | 3.03 | 3.07 | 2.28 | 1.355 | 1.030 | 93.99 | 18.0 |
| 9.1 | 0.51 | 0.36 | 1.11 | 2.88 | 2.83 | 2.22 | 1.301 | 1.016 | 93.72 | 17.9 |
| 9.2 | 0.42 | 0.33 | 1.11 | 2.71 | 2.57 | 2.12 | 1.258 | 0.981 | 91.45 | 17.2 |
| 9.3 | 0.39 | 0.41 | 1.18 | 2.54 | 2.37 | 2.06 | 1.239 | 0.938 | 88.37 | 16.2 |
| 9.4 | 0.41 | 0.52 | 1.23 | 2.39 | 2.26 | 2.08 | 1.240 | 0.905 | 86.21 | 15.4 |
| 9.5 | 0.46 | 0.59 | 1.23 | 2.28 | 2.23 | 2.11 | 1.244 | 0.887 | 85.43 | 14.9 |
| 9.6 | 0.51 | 0.62 | 1.21 | 2.22 | 2.21 | 2.11 | 1.244 | 0.876 | 85.27 | 14.6 |
| 9.7 | 0.52 | 0.64 | 1.21 | 2.18 | 2.18 | 2.10 | 1.242 | 0.867 | 85.23 | 14.3 |
| 9.8 | 0.50 | 0.66 | 1.22 | 2.12 | 2.16 | 2.12 | 1.239 | 0.861 | 85.48 | 14.2 |
| 9.9 | 0.51 | 0.65 | 1.19 | 2.02 | 2.15 | 2.15 | 1.231 | 0.855 | 85.83 | 14.1 |
| 10.0 | 0.57 | 0.62 | 1.13 | 1.91 | 2.12 | 2.14 | 1.219 | 0.844 | 85.51 | 13.7 |
| 10.1 | 0.68 | 0.60 | 1.09 | 1.87 | 2.05 | 2.08 | 1.212 | 0.824 | 84.33 | 13.2 |
| 10.2 | 0.78 | 0.61 | 1.12 | 1.90 | 1.97 | 2.01 | 1.218 | 0.804 | 83.11 | 12.6 |
| 10.5 | 0.75 | 0.78 | 1.26 | 2.03 | 1.96 | 2.10 | 1.257 | 0.806 | 85.79 | 12.6 |
| 11.0 | 0.55 | 0.60 | 0.97 | 1.76 | 1.79 | 2.18 | 1.171 | 0.816 | 90.92 | 13.1 |
| 11.5 | 0.74 | 0.74 | 0.81 | 1.49 | 1.47 | 1.85 | 1.127 | 0.712 | 82.95 | 10.4 |
| 12.0 | 0.97 | 1.04 | 1.09 | 1.50 | 1.52 | 1.94 | 1.221 | 0.677 | 82.34 | 9.4 |
| 12.5 | 1.23 | 1.17 | 0.81 | 1.60 | 1.73 | 2.21 | 1.266 | 0.729 | 92.42 | 10.7 |
| 13.0 | 1.17 | 1.17 | 0.64 | 2.01 | 1.87 | 1.72 | 1.245 | 0.748 | 98.57 | 11.3 |
| 13.5 | 0.85 | 0.82 | 0.82 | 1.86 | 1.98 | 1.66 | 1.191 | 0.770 | 105.35 | 11.7 |
| 14.0 | 0.92 | 0.97 | 1.12 | 2.15 | 2.20 | 1.76 | 1.280 | 0.797 | 113.02 | 12.2 |
| 14.5 | 0.38 | 0.26 | 0.83 | 2.14 | 2.04 | 2.69 | 1.191 | 0.962 | 141.33 | 17.1 |
| 15.0 | -0.06 | 0.01 | -0.35 | 1.83 | 1.78 | 2.02 | 0.935 | 1.003 | 152.54 | 21.2 |
| 15.5 | 0.02 | 0.03 | -0.14 | 1.39 | 1.46 | 1.28 | 0.820 | 0.839 | 131.80 | 18.5 |
| 16.0 | 0.12 | 0.05 | 0.14 | 1.21 | 1.21 | 1.09 | 0.799 | 0.733 | 118.95 | 15.3 |
| 16.5 | 0.18 | 0.17 | 0.31 | 1.02 | 0.97 | 0.98 | 0.786 | 0.631 | 105.45 | 12.4 |
| 17.0 | 0.34 | 0.36 | 0.45 | 0.88 | 0.88 | 0.95 | 0.825 | 0.547 | 94.25 | 9.1 |
| 17.5 | 0.45 | 0.50 | 0.48 | 0.82 | 0.81 | 0.94 | 0.854 | 0.503 | 89.24 | 7.4 |
| 18.0 | 0.65 | 0.67 | 0.59 | 0.85 | 0.88 | 0.95 | 0.931 | 0.481 | 87.67 | 6.0 |
| 18.5 | 0.68 | 0.70 | 0.65 | 0.98 | 1.04 | 1.00 | 0.973 | 0.517 | 97.01 | 6.5 |
| 19.0 | 0.64 | 0.57 | 0.60 | 1.03 | 1.06 | 1.02 | 0.949 | 0.546 | 105.13 | 7.3 |
| 19.5 | 0.54 | 0.52 | 0.60 | 0.97 | 0.95 | 1.02 | 0.917 | 0.535 | 105.83 | 7.4 |
| 20.0 | 0.63 | 0.59 | 0.55 | 0.94 | 0.95 | 1.04 | 0.930 | 0.525 | 106.37 | 7.0 |
| 20.5 | 0.55 | 0.51 | 0.50 | 1.02 | 0.98 | 1.02 | 0.910 | 0.553 | 114.80 | 7.9 |
| 21.0 | 0.50 | 0.48 | 0.48 | 0.95 | 0.94 | 0.97 | 0.882 | 0.540 | 114.97 | 8.0 |
| 21.5 | 0.49 | 0.50 | 0.40 | 0.89 | 0.84 | 0.92 | 0.854 | 0.517 | 112.69 | 7.8 |
| 22.0 | 0.48 | 0.52 | 0.43 | 0.85 | 0.88 | 0.81 | 0.851 | 0.496 | 110.56 | 7.3 |
| 22.5 | 0.52 | 0.49 | 0.55 | 0.88 | 0.87 | 0.78 | 0.869 | 0.484 | 110.48 | 6.8 |
| 23.0 | 0.43 | 0.44 | 0.50 | 0.85 | 0.84 | 0.90 | 0.846 | 0.508 | 118.52 | 7.7 |
| 23.5 | 0.40 | 0.41 | 0.40 | 0.74 | 0.75 | 0.77 | 0.793 | 0.476 | 113.31 | 7.8 |
| 24.0 | 0.47 | 0.47 | 0.43 | 0.67 | 0.68 | 0.73 | 0.802 | 0.432 | 105.05 | 6.6 |
| 24.5 | 0.47 | 0.46 | 0.46 | 0.66 | 0.67 | 0.69 | 0.800 | 0.421 | 104.56 | 6.4 |
| 25.0 | 0.52 | 0.53 | 0.48 | 0.61 | 0.61 | 0.68 | 0.814 | 0.389 | 98.65 | 5.4 |

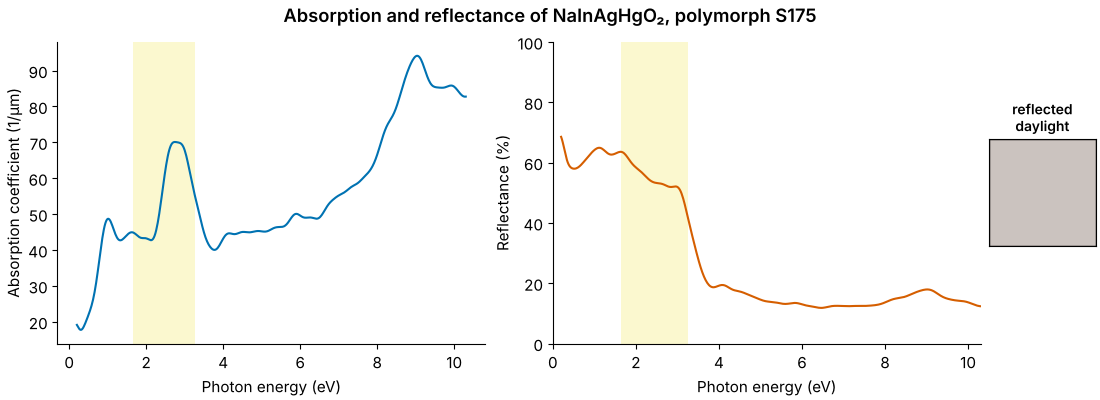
The absorption coefficient of the mean permittivity (left), and the reflectance face on as a mean over polarisations, smoothed by 0.05 eV (middle). Yellow marks the visible range. The square is the colour of reflected daylight.

Reflected daylight has the CIELAB coordinates L* 79, a* 2, b* 3, which is light grey.

These are the most prominent peaks of the mean ε₂ between bands below 10 eV, after smoothing by 0.1 eV.

| Energy (eV) | ε₂ |
| --- | --- |
| 0.74 | 40.88 |
| 2.48 | 10.17 |
| 8.74 | 2.91 |

#### Energy loss and films

A fast electron loses energy in proportion to −Im(1/ε), which peaks at a plasmon, where ε₁ passes through zero. A peak at which ε₁ stays far from zero comes from transitions between bands, and the main plasmon can lie above the range shown. Local fields, which are left out, move such peaks. The curve is highest near the end of its range, and isn't reliable there, since local fields can damp such a rise strongly and the calculated bands are running out.

A free-standing film of thickness d passes the share |(1 − r²) e^(iδ) / (1 − r² e^(2iδ))|² of the light, with r = (√ε − 1)/(√ε + 1) and δ = 2π √ε d/λ. The table gives it in %, for the mean permittivity.

| Wavelength (nm) | 5 nm | 20 nm | 50 nm |
| --- | --- | --- | --- |
| 193 | 72.3 | 34.4 | 8.9 |
| 248 | 75.1 | 37.7 | 11.0 |
| 355 | 81.4 | 45.3 | 13.8 |
| 405 | 72.8 | 28.7 | 4.6 |
| 486 | 55.6 | 16.4 | 2.5 |
| 589 | 68.0 | 28.7 | 8.2 |
| 656 | 68.6 | 28.9 | 8.0 |
| 1064 | 63.4 | 22.1 | 4.9 |
| 1550 | 47.8 | 12.8 | 3.0 |
| 2500 | 61.9 | 23.0 | 7.3 |

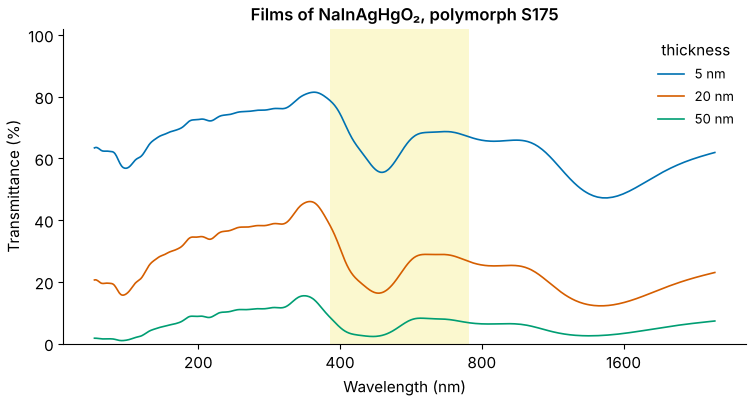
The transmittance of free-standing films of fine grains. Yellow marks the visible range.

#### Error bars

Each value was found again on each mesh alone. Its error bar is their standard deviation. The meshes are close to each other, and all have the same count along a₃, so that covers only part of the sampling's error, and not the smearing, the functional or the assumed damping. Every mesh has the carriers' plasma energies, whose own error is left out.

|  | Value | 7×4×2 | 8×5×2 | 9×5×2 | ± |
| --- | --- | --- | --- | --- | --- |
| Plasma edge along x, where ε₁ first rises through zero (eV) | 3.51 | 0.59 | 3.70 | 0.44 | 1.84 |
| Plasma edge along y, where ε₁ first rises through zero (eV) | 0.35 | 0.30 | 0.36 | 0.38 | 0.04 |
| Reflectance at 193 nm (%) | 11.8 | 12.3 | 11.6 | 11.7 | 0.4 |
| Reflectance at 450 nm (%) | 52.2 | 51.1 | 51.3 | 54.4 | 1.9 |
| Reflectance at 589 nm (%) | 57.3 | 57.2 | 60.5 | 54.0 | 3.2 |
| Reflectance at 1550 nm (%) | 61.2 | 61.1 | 64.2 | 58.5 | 2.9 |

#### Limits

n, k, α, the loss function and the films use the plain mean of ε, which is rough wherever ε₁ has unlike signs along the axes.





Further known sources of error: the limited number of empty bands.

## Fermi surface and conduction of NaInAgHgO2 (S175)

The bands are VASP's, in r²SCAN, with a Hubbard U where the polymorph has one.

The values are those of state S175, which stands for the polymorph.

The cell, in Å, is the one relaxed in r²SCAN+rVV10, with 24 atoms. Tensors are in its Cartesian frame.

```
    3.2278     0.0002     0.0013
   -0.0002     5.5882     0.0029
   -0.0114    -1.8926    20.6859
```

The density was found in r²SCAN without spin polarisation or U, in VASP, with plane waves to 500 eV on a 10×6×2 mesh. The levels were then calculated on a 20×12×4 mesh, at 484 distinct points, and BoltzTraP2's Fourier series carried them to a 165×99×25 one. All that took 7620 s on 16 CPUs (AMD EPYC). These are the levels of the 6 bands that come nearest to the Fermi level, in eV from VASP's value of it, at the 120 points where one is nearest.

| k | Band 141 | Band 142 | Band 143 | Band 144 | Band 145 | Band 146 |
| --- | --- | --- | --- | --- | --- | --- |
| (0.45, 0.417, 0) | −0.769 | −0.513 | −0.002 | 0.248 | 0.705 | 1.088 |
| (−0.45, 0.417, 0) | −0.769 | −0.513 | −0.003 | 0.249 | 0.707 | 1.088 |
| (0.45, 0.417, 0.25) | −0.769 | −0.514 | −0.003 | 0.248 | 0.706 | 1.088 |
| (0.45, −0.417, 0.25) | −0.769 | −0.512 | −0.003 | 0.249 | 0.707 | 1.087 |
| (−0.45, −0.417, 0.25) | −0.769 | −0.512 | −0.003 | 0.248 | 0.705 | 1.088 |
| (0.45, 0.417, 0.5) | −0.769 | −0.513 | −0.003 | 0.248 | 0.706 | 1.088 |
| (−0.45, 0.417, 0.25) | −0.769 | −0.514 | −0.004 | 0.249 | 0.707 | 1.088 |
| (0.25, −0.167, 0.25) | −0.990 | −0.004 | 0.658 | 1.485 | 1.927 | 2.272 |
| (−0.45, 0.417, 0.5) | −0.769 | −0.513 | −0.004 | 0.249 | 0.707 | 1.088 |
| (0, 0.5, 0.5) | −2.158 | −1.765 | 0.004 | 0.447 | 2.114 | 2.272 |
| (−0.25, −0.167, 0.25) | −0.990 | −0.005 | 0.657 | 1.484 | 1.927 | 2.273 |
| (0.2, −0.25, 0.25) | −1.930 | −0.373 | −0.006 | 1.688 | 2.017 | 2.377 |
| (−0.2, −0.25, 0.25) | −1.930 | −0.373 | −0.006 | 1.687 | 2.017 | 2.377 |
| (−0.25, 0.167, 0) | −0.990 | −0.007 | 0.658 | 1.485 | 1.925 | 2.272 |
| (0.25, 0.167, 0) | −0.990 | −0.008 | 0.657 | 1.484 | 1.926 | 2.273 |
| (−0.2, 0.25, 0) | −1.929 | −0.375 | −0.008 | 1.690 | 2.019 | 2.375 |
| (0.2, 0.25, 0) | −1.929 | −0.375 | −0.009 | 1.690 | 2.018 | 2.375 |
| (0, 0.5, 0.25) | −2.158 | −1.770 | 0.009 | 0.452 | 2.071 | 2.250 |
| (0.25, 0.167, 0.5) | −0.990 | −0.011 | 0.657 | 1.486 | 1.984 | 2.246 |
| (−0.25, 0.167, 0.5) | −0.990 | −0.011 | 0.657 | 1.487 | 1.984 | 2.245 |
| (0.2, 0.25, 0.5) | −1.929 | −0.377 | −0.012 | 1.755 | 2.009 | 2.359 |
| (−0.2, 0.25, 0.5) | −1.929 | −0.377 | −0.012 | 1.755 | 2.009 | 2.359 |
| (0, 0.5, 0) | −2.158 | −1.775 | 0.014 | 0.457 | 2.037 | 2.222 |
| (0.25, 0.167, 0.25) | −0.990 | −0.014 | 0.657 | 1.485 | 1.982 | 2.247 |
| (−0.25, 0.167, 0.25) | −0.990 | −0.014 | 0.657 | 1.487 | 1.981 | 2.247 |
| (−0.2, 0.25, 0.25) | −1.928 | −0.379 | −0.014 | 1.757 | 2.011 | 2.358 |
| (0.2, 0.25, 0.25) | −1.928 | −0.379 | −0.015 | 1.757 | 2.010 | 2.358 |
| (−0.25, 0.083, 0) | −0.491 | −0.030 | 0.593 | 1.395 | 1.821 | 1.983 |
| (0.25, −0.25, 0.25) | −1.597 | −0.030 | 0.362 | 1.937 | 2.175 | 2.613 |
| (−0.25, −0.25, 0.25) | −1.597 | −0.030 | 0.361 | 1.936 | 2.174 | 2.614 |
| (0.25, 0.083, 0) | −0.491 | −0.031 | 0.592 | 1.395 | 1.821 | 1.983 |
| (0.25, −0.083, 0.25) | −0.492 | −0.031 | 0.592 | 1.397 | 1.832 | 1.991 |
| (−0.25, −0.083, 0.25) | −0.492 | −0.031 | 0.592 | 1.397 | 1.832 | 1.991 |
| (−0.25, 0.25, 0) | −1.597 | −0.032 | 0.358 | 1.942 | 2.183 | 2.613 |
| (0.4, 0.5, 0) | −1.070 | −0.032 | 0.292 | 0.526 | 1.140 | 1.624 |
| (0.4, 0.5, 0.25) | −1.071 | −0.032 | 0.292 | 0.526 | 1.139 | 1.624 |
| (−0.4, 0.5, 0.25) | −1.071 | −0.032 | 0.292 | 0.526 | 1.139 | 1.624 |
| (0.25, 0.25, 0.5) | −1.597 | −0.032 | 0.358 | 1.948 | 2.213 | 2.610 |
| (−0.25, 0.25, 0.5) | −1.597 | −0.032 | 0.359 | 1.949 | 2.214 | 2.609 |
| (0.4, 0.5, 0.5) | −1.071 | −0.032 | 0.292 | 0.526 | 1.139 | 1.624 |
| (0.25, 0.25, 0) | −1.596 | −0.033 | 0.358 | 1.940 | 2.183 | 2.614 |
| (0.5, 0.333, 0) | −0.888 | −0.311 | 0.033 | 0.361 | 0.869 | 0.934 |
| (0.5, 0.333, 0.25) | −0.888 | −0.311 | 0.033 | 0.360 | 0.868 | 0.934 |
| (0.5, 0.333, 0.5) | −0.888 | −0.311 | 0.033 | 0.361 | 0.868 | 0.934 |
| (0.25, 0.25, 0.25) | −1.596 | −0.034 | 0.355 | 1.951 | 2.225 | 2.606 |
| (−0.25, 0.25, 0.25) | −1.596 | −0.034 | 0.355 | 1.953 | 2.225 | 2.606 |
| (0.5, −0.333, 0.25) | −0.887 | −0.311 | 0.034 | 0.362 | 0.868 | 0.934 |
| (0.5, 0.5, 0) | −1.136 | −0.446 | 0.035 | 0.196 | 0.302 | 0.503 |
| (0.25, 0.083, 0.25) | −0.493 | −0.036 | 0.592 | 1.397 | 1.860 | 1.990 |
| (−0.25, 0.083, 0.25) | −0.493 | −0.036 | 0.593 | 1.397 | 1.860 | 1.990 |
| (0.5, 0.5, 0.25) | −1.136 | −0.446 | 0.036 | 0.196 | 0.303 | 0.502 |
| (−0.25, 0.083, 0.5) | −0.494 | −0.036 | 0.592 | 1.399 | 1.870 | 2.004 |
| (0.25, 0.083, 0.5) | −0.494 | −0.037 | 0.592 | 1.399 | 1.870 | 2.004 |
| (0.5, 0.5, 0.5) | −1.136 | −0.447 | 0.037 | 0.196 | 0.304 | 0.501 |
| (0.15, 0.167, 0.5) | −1.639 | −0.756 | 0.043 | 0.848 | 1.238 | 1.724 |
| (−0.15, 0.167, 0.5) | −1.639 | −0.755 | 0.043 | 0.849 | 1.238 | 1.724 |
| (0.15, 0.167, 0.25) | −1.640 | −0.753 | 0.044 | 0.844 | 1.204 | 1.771 |
| (−0.15, 0.167, 0.25) | −1.640 | −0.752 | 0.044 | 0.844 | 1.203 | 1.771 |
| (0.15, −0.167, 0.25) | −1.639 | −0.735 | 0.044 | 0.839 | 1.142 | 1.830 |
| (−0.15, −0.167, 0.25) | −1.639 | −0.735 | 0.044 | 0.839 | 1.141 | 1.830 |
| (0.15, 0.167, 0) | −1.639 | −0.732 | 0.045 | 0.833 | 1.120 | 1.853 |
| (−0.15, 0.167, 0) | −1.639 | −0.732 | 0.045 | 0.833 | 1.120 | 1.853 |
| (0.05, 0.5, 0.5) | −2.209 | −1.719 | 0.046 | 0.498 | 2.159 | 2.321 |
| (0.05, 0.5, 0.25) | −2.208 | −1.723 | 0.051 | 0.502 | 2.119 | 2.301 |
| (−0.05, 0.5, 0.25) | −2.208 | −1.723 | 0.051 | 0.502 | 2.119 | 2.300 |
| (0.35, 0, 0) | 0.052 | 0.764 | 1.238 | 1.417 | 1.954 | 2.348 |
| (0.35, 0.417, 0) | −1.475 | −0.052 | 0.822 | 1.414 | 1.735 | 2.128 |
| (0.35, 0, 0.25) | 0.052 | 0.763 | 1.238 | 1.417 | 1.954 | 2.348 |
| (−0.35, 0, 0.25) | 0.052 | 0.763 | 1.238 | 1.417 | 1.954 | 2.348 |
| (0.35, 0.417, 0.25) | −1.478 | −0.052 | 0.822 | 1.417 | 1.734 | 2.128 |
| (−0.35, 0.417, 0.25) | −1.478 | −0.052 | 0.823 | 1.418 | 1.734 | 2.128 |
| (0.35, 0, 0.5) | 0.052 | 0.763 | 1.238 | 1.417 | 1.954 | 2.348 |
| (−0.35, 0.417, 0) | −1.475 | −0.053 | 0.823 | 1.415 | 1.735 | 2.129 |
| (0.35, −0.417, 0.25) | −1.476 | −0.053 | 0.822 | 1.415 | 1.735 | 2.129 |
| (−0.35, −0.417, 0.25) | −1.476 | −0.053 | 0.822 | 1.415 | 1.735 | 2.129 |
| (0.35, 0.417, 0.5) | −1.478 | −0.053 | 0.822 | 1.418 | 1.734 | 2.128 |
| (−0.35, 0.417, 0.5) | −1.478 | −0.053 | 0.822 | 1.419 | 1.734 | 2.128 |
| (0.05, 0.5, 0) | −2.208 | −1.727 | 0.055 | 0.507 | 2.088 | 2.274 |
| (0, 0, 0) | −1.531 | −1.315 | −0.841 | 0.058 | 0.070 | 0.577 |
| (0.5, 0.417, 0) | −0.964 | −0.557 | 0.059 | 0.305 | 0.458 | 0.518 |
| (−0.1, 0.417, 0) | −2.256 | −1.485 | −0.059 | 0.912 | 1.900 | 2.576 |
| (0.3, 0.333, 0.25) | −1.752 | −0.059 | 0.857 | 1.567 | 2.300 | 2.740 |
| (−0.3, 0.333, 0.25) | −1.752 | −0.059 | 0.858 | 1.568 | 2.299 | 2.739 |
| (0.5, 0.417, 0.25) | −0.963 | −0.557 | 0.059 | 0.305 | 0.457 | 0.516 |
| (0.3, −0.333, 0.25) | −1.753 | −0.059 | 0.860 | 1.569 | 2.300 | 2.697 |
| (−0.3, −0.333, 0.25) | −1.753 | −0.059 | 0.859 | 1.567 | 2.300 | 2.698 |
| (0.3, 0.333, 0.5) | −1.754 | −0.059 | 0.861 | 1.567 | 2.300 | 2.713 |
| (−0.3, 0.333, 0.5) | −1.754 | −0.059 | 0.862 | 1.568 | 2.299 | 2.713 |
| (0.3, 0, 0) | −0.060 | 0.376 | 1.069 | 1.467 | 1.942 | 2.334 |
| (0.3, 0.333, 0) | −1.751 | −0.060 | 0.855 | 1.567 | 2.300 | 2.722 |
| (−0.3, 0.333, 0) | −1.752 | −0.060 | 0.856 | 1.569 | 2.300 | 2.721 |
| (0.1, 0.417, 0) | −2.256 | −1.485 | −0.060 | 0.913 | 1.900 | 2.575 |
| (0, 0, 0.25) | −1.589 | −1.313 | −0.839 | 0.060 | 0.168 | 0.577 |
| (0.5, −0.417, 0.25) | −0.963 | −0.558 | 0.060 | 0.306 | 0.458 | 0.517 |
| (0, 0, 0.5) | −1.646 | −1.312 | −0.837 | 0.060 | 0.291 | 0.576 |
| (0.5, 0.417, 0.5) | −0.963 | −0.558 | 0.060 | 0.306 | 0.457 | 0.516 |
| (0.3, 0, 0.25) | −0.061 | 0.375 | 1.069 | 1.467 | 1.942 | 2.362 |
| (−0.3, 0, 0.25) | −0.061 | 0.375 | 1.069 | 1.467 | 1.942 | 2.361 |
| (0.1, −0.417, 0.25) | −2.256 | −1.484 | −0.061 | 0.911 | 1.903 | 2.587 |
| (−0.1, −0.417, 0.25) | −2.256 | −1.484 | −0.061 | 0.911 | 1.903 | 2.587 |
| (0.3, 0, 0.5) | −0.061 | 0.373 | 1.069 | 1.467 | 1.941 | 2.393 |
| (−0.1, 0.417, 0.25) | −2.255 | −1.482 | −0.066 | 0.910 | 1.968 | 2.470 |
| (0.1, 0.417, 0.25) | −2.255 | −1.482 | −0.067 | 0.910 | 1.968 | 2.469 |
| (0.1, 0.417, 0.5) | −2.255 | −1.481 | −0.068 | 0.909 | 1.971 | 2.476 |
| (−0.1, 0.417, 0.5) | −2.255 | −1.481 | −0.068 | 0.908 | 1.971 | 2.476 |
| (0.25, 0, 0) | −0.378 | −0.069 | 0.611 | 1.181 | 1.829 | 2.126 |
| (0.25, 0, 0.25) | −0.381 | −0.071 | 0.611 | 1.181 | 1.871 | 2.126 |
| (−0.25, 0, 0.25) | −0.381 | −0.071 | 0.611 | 1.181 | 1.871 | 2.126 |
| (0.25, 0, 0.5) | −0.383 | −0.074 | 0.611 | 1.181 | 1.922 | 2.125 |
| (0.35, 0.083, 0) | −0.078 | 0.690 | 1.040 | 1.408 | 2.048 | 2.479 |
| (−0.35, 0.083, 0) | −0.078 | 0.690 | 1.040 | 1.410 | 2.047 | 2.479 |
| (0.35, 0.083, 0.25) | −0.078 | 0.689 | 1.040 | 1.408 | 2.048 | 2.479 |
| (−0.35, 0.083, 0.25) | −0.078 | 0.689 | 1.039 | 1.409 | 2.048 | 2.480 |
| (0.35, −0.083, 0.25) | −0.078 | 0.691 | 1.040 | 1.410 | 2.047 | 2.479 |
| (−0.35, −0.083, 0.25) | −0.078 | 0.691 | 1.041 | 1.408 | 2.048 | 2.479 |
| (0.35, 0.083, 0.5) | −0.078 | 0.690 | 1.040 | 1.408 | 2.048 | 2.479 |
| (−0.35, 0.083, 0.5) | −0.078 | 0.690 | 1.040 | 1.409 | 2.047 | 2.480 |
| (0.05, 0, 0) | −1.464 | −1.257 | −0.773 | 0.110 | 0.172 | 0.654 |
| (0.05, 0, 0.25) | −1.514 | −1.255 | −0.771 | 0.110 | 0.267 | 0.653 |
| (−0.05, 0, 0.25) | −1.514 | −1.255 | −0.771 | 0.110 | 0.267 | 0.653 |

For the density VASP printed:

```
       N       E                     dE             d eps       ncg     rms          rms(c)
DAV:   1    -0.477501377638E+03   -0.47750E+03   -0.14624E+01 39672   0.933E+01    0.274E+01
DAV:   2    -0.551649373392E+03   -0.74148E+02   -0.16996E+02 40616   0.137E+02    0.109E+02
DAV:   3    -0.458702802900E+03    0.92947E+02   -0.18434E+02 40760   0.133E+02    0.126E+01
DAV:   4    -0.455298751576E+03    0.34041E+01   -0.13082E+01 41224   0.349E+01    0.772E+00
DAV:   5    -0.454898825732E+03    0.39993E+00   -0.28429E+00 43408   0.159E+01    0.520E+00
DAV:   6    -0.454709992364E+03    0.18883E+00   -0.74759E-01 43240   0.816E+00    0.407E+00
DAV:   7    -0.454667445017E+03    0.42547E-01   -0.26907E-01 42792   0.404E+00    0.333E+00
DAV:   8    -0.454628109179E+03    0.39336E-01   -0.78038E-02 43304   0.230E+00    0.284E+00
DAV:   9    -0.454559879101E+03    0.68230E-01   -0.10334E-01 42640   0.290E+00    0.114E+00
DAV:  10    -0.454549905386E+03    0.99737E-02   -0.77822E-02 42856   0.211E+00    0.651E-01
DAV:  11    -0.454549581794E+03    0.32359E-03   -0.18398E-02 40792   0.936E-01    0.484E-01
DAV:  12    -0.454547413209E+03    0.21686E-02   -0.25280E-03 35512   0.480E-01    0.415E-01
DAV:  13    -0.454542848371E+03    0.45648E-02   -0.23167E-03 29448   0.629E-01    0.227E-01
DAV:  14    -0.454541794704E+03    0.10537E-02   -0.31345E-03 34896   0.375E-01    0.141E-01
DAV:  15    -0.454541488182E+03    0.30652E-03   -0.62151E-04 28024   0.228E-01    0.123E-01
DAV:  16    -0.454540986137E+03    0.50205E-03   -0.63051E-05 16472   0.205E-01    0.104E-01
DAV:  17    -0.454539547061E+03    0.14391E-02   -0.12813E-03 24400   0.717E-01    0.361E-02
DAV:  18    -0.454539733663E+03   -0.18660E-03   -0.19609E-03 31864   0.354E-01    0.511E-02
DAV:  19    -0.454539772681E+03   -0.39018E-04   -0.52541E-04 27360   0.181E-01    0.533E-02
DAV:  20    -0.454539808249E+03   -0.35568E-04   -0.34829E-05 15664   0.140E-01    0.548E-02
DAV:  21    -0.454539780929E+03    0.27320E-04   -0.24379E-05 15432   0.164E-01    0.338E-02
DAV:  22    -0.454539745517E+03    0.35412E-04   -0.24861E-05 14680   0.114E-01    0.232E-02
DAV:  23    -0.454539742911E+03    0.26058E-05   -0.26626E-05 14608   0.953E-02
   1 F= -.45453974E+03 E0= -.45453419E+03  d E =-.111157E-01
```

### The Fermi surface

Counting the electrons on the fine mesh at 300 K puts the Fermi level −28 meV from VASP's. The sheets are:

| Band | Share of the zone filled | States per eV and cell | Speed (10⁶ m/s) | Width (eV) |
| --- | --- | --- | --- | --- |
| 141 | 0.985 | 0.373 | 0.34 | 2.34 |
| 142 | 0.706 | 0.949 | 0.73 | 2.63 |
| 143 | 0.309 | 1.16 | 0.56 | 2.68 |

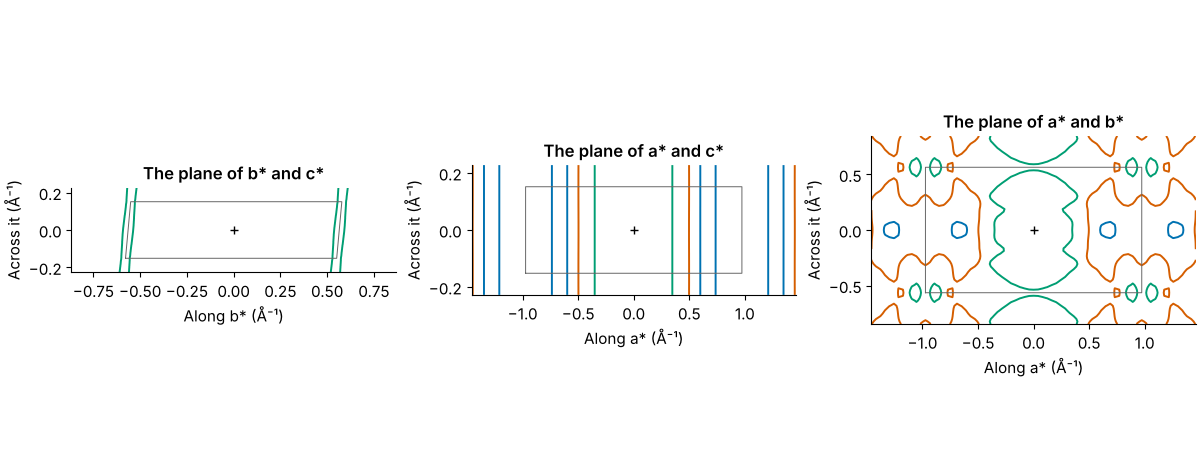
The Fermi surface of NaInAgHgO2 (S175), cut by three planes through Γ, which the cross marks. The grey outline is one cell of the reciprocal lattice, whose a*, b* and c* lie along the Cartesian directions (1.00, 0.00, 0.00), (0.00, 1.00, 0.09) and (0.00, 0.00, 1.00). A long, thin plane is stretched, so its two axes have different scales. Colours tell the bands apart.

### Conduction

With one time τ between collisions, σ/τ = e² ∑ vv (−∂f/∂E) over a unit volume. At 300 K, in 10¹⁹ S/(m s), it is:

```
   22.662     0.001     0.009
    0.001    15.979     0.008
    0.009     0.008     0.005
```

Each principal value gives a plasma energy ħ√(σ/τε₀). With one free path λ instead, σ/λ is the same sum with each term over its speed. In 10¹⁴ S/m² it is:

```
    3.377     0.000     0.001
    0.000     2.491     0.001
    0.001     0.001     0.001
```

3 bands cross the Fermi level, with 0.10 states per eV and atom and a root mean square speed of 0.60×10⁶ m/s. The unscreened plasma energies along the principal axes are 0.049, 2.8 and 3.3 eV. The product of the resistivity and the free path is 51×10⁻¹⁶ Ω m², the inverse of the mean σ/λ, which is for grains side by side.

| T (K) | Fermi level (meV) | States per eV and atom | σ/τ (S/(m s)) | σ/τ on the coarser mesh | S (μV/K) | S on the coarser mesh |
| --- | --- | --- | --- | --- | --- | --- |
| 300 | −28 | 0.104 | 1.29×10²⁰ | 8.87×10¹⁹ | +7.6 | +8.4 |
| 600 | −29 | 0.0994 | 1.29×10²⁰ | 9.11×10¹⁹ | +9.2 | +9.5 |
| 900 | −31 | 0.0974 | 1.29×10²⁰ | 9.33×10¹⁹ | +9.0 | +6.8 |

### Limits

The crystal conducts over twenty times worse along (0.00, 0.00, 1.00) than across it, so band transport hardly applies that way. Spin–orbit coupling, which is strong on Hg, may split bands and reshape the sheets. A mesh twice as coarse, on the same density, changes the mean σ/τ by 31%, and a Fourier series smooths the places where bands cross. Spin–orbit coupling is left out. The time between collisions wasn't calculated, since that needs the coupling to phonons, so no resistivity is predicted. One time for all carriers often gives a metal's Seebeck coefficient the wrong sign.
